# Simulated properties of Na4MnSiPt2Pb4CSeF36, polymorph S87

The nominal charges in Na4MnSiPt2Pb4CSeF36 are Na +1, Mn +4, Si +4, Pt +4, Pb +2, C +4, Se +4 and F -1. A structure search gave the polymorphs and their orderings their names. “The learned potential” is the interatomic potential of that search. Our DFT code, like VASP, is a plane-wave DFT code. r²SCAN+EpsX is a hybrid whose share of exact exchange is set by the crystal's calculated ε∞. These logs supplement a report on the compound, whose other calculations supply the inputs that aren't derived here.

S87, an ordered state, as relaxed in r²SCAN+rVV10 with no U, in fractional coordinates:
P1; a 9.251, b 9.608, c 9.756, α 99.3, β 118.1, γ 106.8
Na 0.466 0.406 0.897
Na 0.701 0.778 0.567
Na 0.024 0.676 0.181
Na 0.626 0.853 0.922
Mn 0.138 0.832 0.620
Si 0.718 0.590 0.796
Pt 0.482 0.769 0.172
Pt 0.836 0.149 0.834
Pb 0.402 0.088 0.500
Pb 0.957 0.106 0.493
Pb 0.187 0.024 0.028
Pb 0.059 0.504 0.781
C 0.210 0.452 0.380
Se 0.649 0.362 0.281
F 0.900 0.062 0.010
F 0.851 0.340 0.447
F 0.403 0.629 0.956
F 0.567 0.909 0.388
F 0.223 0.444 0.519
F 0.203 0.922 0.225
F 0.780 0.235 0.657
F 0.435 0.326 0.090
F 0.553 0.410 0.713
F 0.917 0.833 0.495
F 0.354 0.838 0.747
F 0.885 0.776 0.887
F 0.569 0.661 0.697
F 0.171 0.840 0.452
F 0.712 0.236 0.907
F 0.767 0.467 0.202
F 0.617 0.957 0.698
F 0.040 0.626 0.540
F 0.230 0.046 0.696
F 0.700 0.630 0.963
F 0.042 0.367 0.253
F 0.322 0.405 0.360
F 0.713 0.882 0.200
F 0.562 0.633 0.286
F 0.399 0.907 0.061
F 0.240 0.654 0.118
F 0.945 0.043 0.747
F 0.486 0.207 0.319
F 0.060 0.337 0.965
F 0.631 0.197 0.162
F 0.254 0.600 0.388
F 0.169 0.326 0.730
F 0.877 0.529 0.905
F 0.093 0.819 0.780
F 0.747 0.557 0.637
F 0.154 0.138 0.413
Na has 5 to 8 F at 2.22–2.77 Å (uncounted ones from 2.71); Mn has 6 F at 1.77–1.84 Å; Si has 6 F at 1.68–1.73 Å; Pt has 6 F at 1.92–1.98 Å; Pb has 4 to 8 F at 2.25–2.75 Å (uncounted ones from 2.71); Se has 5 F at 1.71–2.01 Å; C has 4 F at 1.32–1.34 Å.
By those neighbours, the Na polyhedra share corners and edges with one another and form isolated groups; no two Mn share an anion; no two Si share an anion; no two Pt share an anion; the Pb polyhedra share corners and edges with one another and form chains; no two Se share an anion; no two C share an anion. All the bonds between cations and anions together form a three-dimensional network.

A calculation below may use another cell or other axes, or relax the structure again.

## Magnetism of Na4MnSiPt2Pb4CSeF36, polymorph S87

These runs look for the magnetic ground state. They fix a Hubbard U, try several fillings of the open shells, and go on to compare spin orders where there are any to compare.

Starting structure, polymorph S87, as r²SCAN+rVV10 relaxed it
atoms  volume (Å³ an atom)
50     13.707

Our DFT code, linear response in r²SCAN+U, polymorph S87, in a first state, with U in = Mn 4.0 eV, Pt 4.0 eV, cell repeated 1×1×1
Crystal: 50 atoms, lattice volume = 685.368 Å³
Mn (atom 42 and its equivalents): n₀ = 4.7101, χ₀ = -0.2673 eV⁻¹, χ = -0.1083 eV⁻¹, U = 5.488 eV
Pt (atom 44 and its equivalents): n₀ = 7.6479, χ₀ = -0.1866 eV⁻¹, χ = -0.1149 eV⁻¹, U = 3.344 eV
Pt (atom 45 and its equivalents): n₀ = 7.6688, χ₀ = -0.1858 eV⁻¹, χ = -0.1137 eV⁻¹, U = 3.410 eV

Our DFT code, linear response in r²SCAN+U, polymorph S87, in the lowest state of the search below, with U in = Mn 5.49 eV, Pt 3.38 eV, cell repeated 1×1×1
Crystal: 50 atoms, lattice volume = 685.368 Å³
Mn (atom 42 and its equivalents): n₀ = 4.6779, χ₀ = -0.2546 eV⁻¹, χ = -0.1054 eV⁻¹, U = 5.563 eV
Pt (atom 44 and its equivalents): n₀ = 7.6508, χ₀ = -0.1870 eV⁻¹, χ = -0.1153 eV⁻¹, U = 3.323 eV
Pt (atom 45 and its equivalents): n₀ = 7.6717, χ₀ = -0.1862 eV⁻¹, χ = -0.1141 eV⁻¹, U = 3.391 eV

U by element, polymorph S87. The U used comes from the state before the last search, as the mean over that element's sites, and the last column is how far it moves when recalculated in that search's lowest state
element  U used (eV)  from             change (eV)
Mn       5.49         linear response  0.07
Pt       3.38         linear response  -0.02

Occupation-matrix control in r²SCAN+U, polymorph S87, Mn with 3 electrons: 12 of 12 starts converged, and the lowest 10 end within 1 meV an ion of each other
above lowest (eV an ion)  gap (eV)  moments (μB)
0.0000                    2.52      Mn +2.62 Pt +0.00,+0.00

Occupation-matrix control in r²SCAN+U, polymorph S87, Pt with 6 electrons: 9 of 9 starts converged, and the lowest 9 end within 1 meV an ion of each other
above lowest (eV an ion)  gap (eV)  moments (μB)
0.0000                    2.53      Mn +2.61 Pt +0.00,+0.00

U-ramping in r²SCAN+U, polymorph S87
share of U  E (eV)         gap (eV)
0           -118152.20966  2.598
0.1         -118151.50255  2.636
0.2         -118150.79908  2.657
0.4         -118149.40333  2.668
0.6         -118148.02296  2.647
0.8         -118146.65858  2.598
1           -118145.31091  2.519

The routes to the ground state at that U, polymorph S87. Each is named for its start, which the run is free to leave. The fillings tried have the nominal charge's count of electrons, or one within an electron of it. Where none of them beat the state that the search began with, an element's lowest filling is that state's
route                          E (eV)         gap (eV)  moments (μB)
lowest of all                  -118145.31092  2.525     Mn +2.61 Pt +0.00,+0.00
each element's lowest filling  -118145.31091  2.522     Mn +2.61 Pt +0.00,+0.00
Our code's search              -118145.31092  2.525     Mn +2.61 Pt +0.00,+0.00
U-ramping                      -118145.31091  2.519     Mn +2.61 Pt +0.00,+0.00

The state that goes on, after relaxation of the cell and atoms in r²SCAN+U+D4, polymorph S87
state      atoms  volume (Å³ an atom)  space group  E (eV)         gap (eV)  moments (μB)
filling 1  50     14.075               P1           -118147.78994  2.399     Mn +2.65 Pt +0.00,+0.00

The primitive cell to which the supercells and wavevectors below refer, and its spins, polymorph S87
a =   9.3234  -0.0142  -0.0334  (Å; length 9.324)
b =  -2.8851   9.2861  -0.0093  (Å; length 9.724)
c =  -4.6026  -3.0462   8.1553  (Å; length 9.847)
element  fractional position   moment (μB)
Mn       0.1384 0.8328 0.6202  +2.65

Collinear spin orders in r²SCAN+U, polymorph S87: the lowest 7 of 7, each against parallel spins in its own supercell (rows of the matrix on the primitive cell)
supercell    spins  above parallel (meV a primitive cell)  gap (eV)
200/010/001  ud     0.001                                  2.40
100/010/002  ud     0.005                                  2.41
101/010/002  ud     0.005                                  2.41
100/020/001  ud     0.007                                  2.40
110/020/001  ud     0.008                                  2.40
100/011/002  ud     0.012                                  2.41
101/011/002  ud     0.012                                  2.41

The order that is called the lowest from here on, polymorph S87
uu in 100/010/002

Heisenberg fit, E = −Σ J s·s′ over pairs of unit spins within 14.92 Å, polymorph S87: 7 orders, rms energy 0.008 meV, rms miss of an order that is left out 0.005 meV
pair   distance (Å)  pairs a cell  J (meV)         error (meV)
Mn–Mn  9.32–9.32     1             0.000           0.001
Mn–Mn  9.72–9.72     1             0.003           0.001
Mn–Mn  9.85–9.85     1             0.002           0.001
Mn–Mn  9.88–9.88     1             0.000           0.001
Mn–Mn  10.39–10.39   1             -0.000          0.001
Mn–Mn  11.29–11.29   1             -0.000          0.001
Mn–Mn  12.70–12.70   1             not determined
Mn–Mn  14.89–14.89   1             not determined

Our DFT code, HSE06, polymorph S87, the lowest order, run in supercell 100/010/002
Crystal: 100 atoms, lattice volume = 1407.507 Å³
Magnetization: 6.0000 μB (422.0000 up, 416.0000 down)
Absolute magnetization: 6.7151 μB (∫|ρ↑−ρ↓|, with the PAW one-centre terms)
E sigma→0 (E₀):  -235993.715497 eV

Our DFT code, HSE06, polymorph S87, a rival (ud in 100/010/002), run in supercell 100/010/002
Crystal: 100 atoms, lattice volume = 1407.507 Å³
Magnetization: 0.0000 μB (419.0000 up, 419.0000 down)
Absolute magnetization: 6.7154 μB (∫|ρ↑−ρ↓|, with the PAW one-centre terms)
E sigma→0 (E₀):  -235993.715493 eV

That rival above the lowest order, polymorph S87. It is the closest among the orders that fit one supercell with the lowest, kept their moments before the hybrid and differ from it in the fitted pairs' alignments. The hybrid's difference is rounded to a hundredth of a meV
functional  meV a primitive cell
r²SCAN+U    0.005
HSE06       0.000
other orders that lie below that rival in r²SCAN+U and weren't run in HSE06: 1, the nearest within 0.001 meV of the lowest

No Monte Carlo for polymorph S87, as the fit doesn't determine the couplings: the orders' rms energy is under a tenth of a meV
range of the orders' energies, a spin, over k_B (K): 0.139

The lowest order after its own relaxation in r²SCAN+U+D4, polymorph S87. A supercell has its own k-mesh, so this energy doesn't compare with the primitive cell's
state         atoms  volume (Å³ an atom)  space group  E (eV)         gap (eV)  moments (μB)
lowest order  100    14.075               P1           -236295.58021  2.407     Mn +2.65,+2.65 Pt +0.00,+0.00,+0.00,+0.00



Our DFT code, the lowest of the runs with spin–orbit coupling, polymorph S87. Fully relativistic potentials give this energy a zero of its own.
r²SCAN+U gives a shell that isn't half full too little orbital moment, in an f shell by several times, so its orbital and total moments here are unreliable
Magnetization: |M| = 5.9973 μB,  M = (+0.5160, +1.6853, +5.7325) μB
E sigma→0 (E₀):  -235909.163012 eV
--- Hubbard shell moments (per corrected site; Tr N in electrons; μ in μ_B) ---
  shell 0 (Mn): Tr N=4.6732  μ_S=(+0.2617, +0.8549, +2.9080)  μ_L=(-0.0022, -0.0055, -0.0174)  μ=(+0.2594, +0.8494, +2.8906)
  shell 1 (Pt): Tr N=7.6125  μ_S=(+0.0000, -0.0000, +0.0001)  μ_L=(-0.0000, +0.0001, +0.0000)  μ=(+0.0000, +0.0000, +0.0001)
  shell 2 (Pt): Tr N=7.6324  μ_S=(+0.0000, +0.0000, +0.0002)  μ_L=(-0.0000, +0.0000, +0.0001)  μ=(-0.0000, +0.0001, +0.0003)
  shell 3 (Mn): Tr N=4.6732  μ_S=(+0.2617, +0.8549, +2.9080)  μ_L=(-0.0022, -0.0055, -0.0174)  μ=(+0.2594, +0.8494, +2.8906)
  shell 4 (Pt): Tr N=7.6125  μ_S=(+0.0000, -0.0000, +0.0001)  μ_L=(-0.0000, +0.0001, +0.0000)  μ=(+0.0000, +0.0000, +0.0001)
  (the other shells' lines are left out)

Our DFT code, high-frequency dielectric tensor by linear response in HSE06, polymorph S87, and the hybrid's share of exact exchange
  2.396    0.003    0.055
  0.003    2.416   -0.028
  0.055   -0.028    2.373
3 / trace = 3 / 7.185 = 0.418

On the structure relaxed in r2SCAN+EpsX+D4, polymorph S87 (100 atoms, P1, 13.905 Å³ an atom). The gaps are between the points of a coarse k-mesh, and so are upper limits
method and order              E (eV)         gap (eV)  net moment (μB)  moments (μB)
r2SCAN+EpsX+D4, lowest order  -236187.06072  6.846     6.0              Mn +2.53,+2.53 Pt +0.00,+0.00,+0.00,+0.00
HSE06+D4, lowest order        -236003.60778  4.208     6.0              Mn +2.44,+2.44 Pt +0.00,+0.00,+0.00,+0.00

The lowest order's own cell after that relaxation, and its moments over 0.3 μB, polymorph S87
a =   9.3230  -0.0319   0.1521  (Å; length 9.324)
b =  -2.9031   9.1984  -0.0702  (Å; length 9.646)
c =  -2.4495   3.1468  16.1847  (Å; length 16.669)
element  fractional position   moment (μB)
Mn       0.8208 0.5199 0.3067  +2.53
Mn       0.3208 0.0199 0.8067  +2.53

### Limits

An order is the lowest only among the collinear ones that were tried, and on the one state of the open shells that they started from. Any temperature is for classical spins with fitted couplings. For an open f shell that isn't half filled, those leave out the shell's large anisotropy, and the temperature is no prediction.

## Charges and bonding of Na4MnSiPt2Pb4CSeF36 in polymorph S87

It is one ordered structure, in space group P1.

Bader's analysis divides space at the surfaces across which the electron density has no gradient, so that each nucleus has a basin. The basins were found in the density of all electrons, rebuilt from the projector-augmented waves, with the weights of Yu and Trinkle in critic2. The smooth valence density was then added up in them, since a grid can't resolve the cusps at the nuclei.

The cell has 50 atoms, and these vectors in Å, which fix the axes x, y and z and all fractional coordinates: a₁ = (9.2508, 0.0328, -0.0143); a₂ = (-2.8160, 9.1860, -0.0105); a₃ = (-4.5657, -3.0373, 8.0684). The density is that of r²SCAN+rVV10 in VASP at 600 eV, on a 3×2×2 mesh of k-points, and is tabulated on a grid of 160×162×180 points. A Hubbard U − J of 2.5 eV on the d shell of Mn is added, as calculated in VASP for this composition, chosen within the range tried to match HSE06's moment, and the structure is kept as it was relaxed, without a U and with the relaxation's own spins. The spins are parallel, as in the relaxation, which need not be the lowest order.

```
       N       E                     dE             d eps       ncg     rms          rms(c)
DAV:   1     0.116344749366E+05    0.11634E+05   -0.18480E+05  8504   0.250E+03
DAV:   2     0.251830707071E+04   -0.91162E+04   -0.85894E+04 10080   0.122E+03
DAV:   3    -0.224702626892E+03   -0.27430E+04   -0.25441E+04 12420   0.687E+02
DAV:   4    -0.754495056951E+03   -0.52979E+03   -0.50982E+03 15552   0.340E+02
DAV:   5    -0.796806855652E+03   -0.42312E+02   -0.40631E+02 15704   0.103E+02
DAV:   6    -0.800550139459E+03   -0.37433E+01   -0.36142E+01 14880   0.257E+01    0.875E+01
DAV:   7    -0.616730822973E+03    0.18382E+03   -0.90748E+01 14000   0.584E+01    0.594E+01
DAV:   8    -0.607388177004E+03    0.93426E+01   -0.54322E+01 15072   0.472E+01    0.457E+01
DAV:   9    -0.608216769315E+03   -0.82859E+00   -0.66568E+00 14832   0.165E+01    0.446E+01
DAV:  10    -0.609591065524E+03   -0.13743E+01   -0.37593E+00 15184   0.154E+01    0.206E+01
DAV:  11    -0.608203236928E+03    0.13878E+01   -0.41122E+00 14592   0.246E+01    0.543E+00
DAV:  12    -0.608219077805E+03   -0.15841E-01   -0.91213E-01 14888   0.470E+00    0.258E+00
DAV:  13    -0.608206794585E+03    0.12283E-01   -0.12556E-01 15144   0.258E+00    0.109E+00
DAV:  14    -0.608207762685E+03   -0.96810E-03   -0.23938E-02 15120   0.767E-01    0.961E-01
DAV:  15    -0.608208436370E+03   -0.67368E-03   -0.25661E-03 14728   0.391E-01    0.674E-01
DAV:  16    -0.608208330695E+03    0.10568E-03   -0.36021E-03 14256   0.438E-01    0.318E-01
DAV:  17    -0.608208321027E+03    0.96679E-05   -0.15468E-03 14968   0.220E-01    0.160E-01
DAV:  18    -0.608208172912E+03    0.14811E-03   -0.36730E-04 12904   0.131E-01    0.128E-01
DAV:  19    -0.608208118023E+03    0.54890E-04   -0.22497E-04 13240   0.872E-02    0.606E-02
DAV:  20    -0.608208120821E+03   -0.27981E-05   -0.75615E-05  9224   0.574E-02
   1 F= -.60820812E+03 E0= -.60820812E+03  d E =-.186465E-51  mag=     3.0000
```

This is critic2's table, with the atoms in order of atomic number. Volumes are in bohr³, each of 0.14818 Å³. The last column has the valence electrons in each basin, and the columns cp, ncp and mult, which label the sites, aren't used. Nor are Pop and Lap, the sums of the whole density and its Laplacian, which the cusps spoil.

```
* Integrated atomic properties
# Integrable properties 1 to 4
# Id   cp   ncp   Name  Z   mult     Volume            Pop             Lap          electrons
  1    1    1      C    6   --   1.14273057E+01  3.35769885E+00 -3.76328047E-01  1.35886140E+00
  2    2    2      F    9   --   1.07096360E+02  9.69117598E+00  3.41576992E+01  7.62175304E+00
  3    3    3      F    9   --   8.85640626E+01  9.70068623E+00 -2.41834622E+00  7.67765133E+00
  4    4    4      F    9   --   9.51253023E+01  9.64443756E+00 -1.24497459E+00  7.64048909E+00
  5    5    5      F    9   --   9.84274486E+01  9.62628661E+00  1.06264008E-01  7.62912738E+00
  6    6    6      F    9   --   8.74942554E+01  9.66419733E+00  1.96546855E+00  7.67259343E+00
  7    7    7      F    9   --   1.00070791E+02  9.75155866E+00 -6.44176965E+00  7.76325817E+00
  8    8    8      F    9   --   8.64659249E+01  9.64955435E+00  3.91923223E+00  7.63561433E+00
  9    9    9      F    9   --   1.02624612E+02  9.66228918E+00  6.61205765E-02  7.66868033E+00
  10   10   10     F    9   --   9.73398646E+01  9.85120279E+00  1.33615820E+00  7.85337288E+00
  11   11   11     F    9   --   9.23021497E+01  9.69923067E+00 -1.28341341E+01  7.68614319E+00
  12   12   12     F    9   --   1.04234681E+02  9.64038960E+00 -1.36160257E-01  7.64265632E+00
  13   13   13     F    9   --   8.98752667E+01  9.86046304E+00 -3.66099610E+00  7.85477291E+00
  14   14   14     F    9   --   9.25470554E+01  9.86520456E+00  6.11384178E-01  7.85402214E+00
  15   15   15     F    9   --   9.42413375E+01  9.69138929E+00 -4.12839194E+00  7.68534082E+00
  16   16   16     F    9   --   1.14281700E+02  9.57161037E+00  2.03406901E+00  7.57575307E+00
  17   17   17     F    9   --   1.08306483E+02  9.62167089E+00 -8.33578735E-01  7.63384820E+00
  18   18   18     F    9   --   9.17318516E+01  9.65406581E+00 -1.91603322E+00  7.62740833E+00
  19   19   19     F    9   --   9.12977107E+01  9.62004188E+00 -2.66165986E-01  7.63397296E+00
  20   20   20     F    9   --   1.05676895E+02  9.67161280E+00 -1.72511832E+01  7.69560702E+00
  21   21   21     F    9   --   1.00266304E+02  9.89812403E+00 -1.89579657E+00  7.86244643E+00
  22   22   22     F    9   --   9.85904790E+01  9.63579671E+00  2.56843379E-01  7.66162360E+00
  23   23   23     F    9   --   9.96621277E+01  9.64557963E+00 -3.96636044E-02  7.66787032E+00
  24   24   24     F    9   --   1.10393143E+02  9.70647287E+00  6.98732334E-01  7.63339771E+00
  25   25   25     F    9   --   1.03321353E+02  9.58530933E+00  9.70987708E-01  7.61054737E+00
  26   26   26     F    9   --   9.09653796E+01  9.74055787E+00  1.27401311E+00  7.62578658E+00
  27   27   27     F    9   --   9.28131533E+01  9.61107217E+00  7.48357253E-03  7.61448620E+00
  28   28   28     F    9   --   8.50383355E+01  9.67474604E+00 -1.86723285E+01  7.66733249E+00
  29   29   29     F    9   --   9.51055506E+01  9.68645068E+00 -3.98648021E-01  7.71042795E+00
  30   30   30     F    9   --   9.82844539E+01  9.58611188E+00  2.56405400E+00  7.59949072E+00
  31   31   31     F    9   --   1.04015316E+02  9.64661957E+00 -5.96884204E-01  7.58272212E+00
  32   32   32     F    9   --   9.53548023E+01  9.65068938E+00  4.66609584E-01  7.66568324E+00
  33   33   33     F    9   --   9.98850452E+01  9.77813361E+00  3.98759286E-01  7.77455835E+00
  34   34   34     F    9   --   8.54944580E+01  9.83505929E+00  3.49856142E+00  7.84660105E+00
  35   35   35     F    9   --   8.23113408E+01  9.65693138E+00 -6.91024225E+00  7.67903042E+00
  36   36   36     F    9   --   9.76615793E+01  9.85434769E+00 -2.15033247E+00  7.85869116E+00
  37   37   37     F    9   --   1.09215817E+02  9.73181657E+00 -2.73788657E+00  7.75565630E+00
  38   38   38     Na   11  --   6.17428021E+01  1.00637559E+01 -1.78148669E+00  6.08758878E+00
  39   39   39     Na   11  --   5.75821897E+01  1.02524409E+01 -1.42109922E+00  6.08987542E+00
  40   40   40     Na   11  --   6.36292109E+01  1.00198221E+01 -8.15115272E-01  6.07742987E+00
  41   41   41     Na   11  --   6.05016431E+01  1.01081242E+01  4.27302089E+00  6.08372112E+00
  42   42   42     Si   14  --   1.59028800E+01  1.04744934E+01  1.38058167E+00  6.58465597E-01
  43   43   43     Mn   25  --   4.12064359E+01  2.25142083E+01  1.56126678E+00  1.27269810E+01
  44   44   44     Se   34  --   7.84661042E+01  3.06961440E+01 -6.33192337E-01  3.59093370E+00
  45   45   45     Pt   78  --   8.33288250E+01  7.40053473E+01 -2.24526364E-01  1.60106035E+01
  46   46   46     Pt   78  --   8.14479817E+01  7.60456801E+01 -2.69779073E+00  1.60384216E+01
  47   47   47     Pb   82  --   1.45150450E+02  7.88308950E+01 -1.88932599E+00  1.43545921E+01
  48   48   48     Pb   82  --   1.45715568E+02  8.17952283E+01  3.45159632E+01  1.43667394E+01
  49   49   49     Pb   82  --   1.46866692E+02  8.84757517E+01  5.68710815E-01  1.43406556E+01
  50   50   50     Pb   82  --   1.36040372E+02  7.71506562E+01 -2.25960279E+00  1.43467131E+01
------------------------------------------------------------------------------------------------
  Sum                            4.62509085E+03  9.32851133E+02 -1.52589053E-12  4.08999999E+02
```

critic2 took 14.6 s, reading the grids included, with 16 threads (AMD EPYC).

The basins hold 409.000 of the cell's 409 valence electrons, and fill 685.37 of its 685.37 Å³. An atom's charge is the valence count that the calculation gives it, less the electrons N in its basin. Its radius is that of a sphere of the basin's volume.

The moments are sums of VASP's spin density in soft-edged spheres round the atoms, as large as can be without overlapping (radii Mn 0.80 Å). They miss the spin between the spheres, so they can lie below VASP's projected moments.

| Site | Atoms | Fractional position | Valence | N | Charge (e) | Volume (Å³) | Radius (Å) | Moment in a sphere (μB) |
| --- | --- | --- | --- | --- | --- | --- | --- | --- |
| Na1 | 1 | 0.466 0.406 0.897 | 7 | 6.088 | +0.912 | 9.15 | 1.30 | 0.00 |
| Na2 | 1 | 0.701 0.778 0.567 | 7 | 6.090 | +0.910 | 8.53 | 1.27 | 0.00 |
| Na3 | 1 | 0.024 0.676 0.181 | 7 | 6.077 | +0.923 | 9.43 | 1.31 | 0.00 |
| Na4 | 1 | 0.626 0.853 0.922 | 7 | 6.084 | +0.916 | 8.97 | 1.29 | 0.00 |
| Mn | 1 | 0.138 0.832 0.620 | 15 | 12.727 | +2.273 | 6.11 | 1.13 | +2.48 |
| Si | 1 | 0.718 0.590 0.796 | 4 | 0.658 | +3.341 | 2.36 | 0.83 | 0.00 |
| Pt1 | 1 | 0.482 0.769 0.172 | 18 | 16.011 | +1.989 | 12.35 | 1.43 | 0.00 |
| Pt2 | 1 | 0.836 0.149 0.834 | 18 | 16.038 | +1.962 | 12.07 | 1.42 | 0.00 |
| Pb1 | 1 | 0.402 0.088 0.500 | 16 | 14.355 | +1.645 | 21.51 | 1.73 | 0.00 |
| Pb2 | 1 | 0.957 0.106 0.493 | 16 | 14.367 | +1.633 | 21.59 | 1.73 | 0.00 |
| Pb3 | 1 | 0.187 0.024 0.028 | 16 | 14.341 | +1.659 | 21.76 | 1.73 | 0.00 |
| Pb4 | 1 | 0.059 0.504 0.781 | 16 | 14.347 | +1.653 | 20.16 | 1.69 | 0.00 |
| C | 1 | 0.210 0.452 0.380 | 4 | 1.359 | +2.641 | 1.69 | 0.74 | 0.00 |
| Se | 1 | 0.649 0.362 0.281 | 6 | 3.591 | +2.409 | 11.63 | 1.41 | 0.00 |
| F1 | 1 | 0.900 0.062 0.010 | 7 | 7.622 | -0.622 | 15.87 | 1.56 | 0.00 |
| F2 | 1 | 0.851 0.340 0.447 | 7 | 7.678 | -0.678 | 13.12 | 1.46 | 0.00 |
| F3 | 1 | 0.403 0.629 0.956 | 7 | 7.641 | -0.641 | 14.10 | 1.50 | 0.00 |
| F4 | 1 | 0.567 0.909 0.388 | 7 | 7.629 | -0.629 | 14.59 | 1.52 | 0.00 |
| F5 | 1 | 0.223 0.444 0.519 | 7 | 7.673 | -0.673 | 12.97 | 1.46 | 0.00 |
| F6 | 1 | 0.203 0.922 0.225 | 7 | 7.763 | -0.763 | 14.83 | 1.52 | 0.00 |
| F7 | 1 | 0.780 0.235 0.657 | 7 | 7.636 | -0.636 | 12.81 | 1.45 | 0.00 |
| F8 | 1 | 0.435 0.326 0.090 | 7 | 7.669 | -0.669 | 15.21 | 1.54 | 0.00 |
| F9 | 1 | 0.553 0.410 0.713 | 7 | 7.853 | -0.853 | 14.42 | 1.51 | 0.00 |
| F10 | 1 | 0.917 0.833 0.495 | 7 | 7.686 | -0.686 | 13.68 | 1.48 | +0.01 |
| F11 | 1 | 0.354 0.838 0.747 | 7 | 7.643 | -0.643 | 15.45 | 1.54 | +0.03 |
| F12 | 1 | 0.885 0.776 0.887 | 7 | 7.855 | -0.855 | 13.32 | 1.47 | 0.00 |
| F13 | 1 | 0.569 0.661 0.697 | 7 | 7.854 | -0.854 | 13.71 | 1.48 | 0.00 |
| F14 | 1 | 0.171 0.840 0.452 | 7 | 7.685 | -0.685 | 13.97 | 1.49 | +0.01 |
| F15 | 1 | 0.712 0.236 0.907 | 7 | 7.576 | -0.576 | 16.93 | 1.59 | 0.00 |
| F16 | 1 | 0.767 0.467 0.202 | 7 | 7.634 | -0.634 | 16.05 | 1.56 | 0.00 |
| F17 | 1 | 0.617 0.957 0.698 | 7 | 7.627 | -0.627 | 13.59 | 1.48 | 0.00 |
| F18 | 1 | 0.040 0.626 0.540 | 7 | 7.634 | -0.634 | 13.53 | 1.48 | +0.02 |
| F19 | 1 | 0.230 0.046 0.696 | 7 | 7.696 | -0.696 | 15.66 | 1.55 | +0.01 |
| F20 | 1 | 0.700 0.630 0.963 | 7 | 7.862 | -0.862 | 14.86 | 1.53 | 0.00 |
| F21 | 1 | 0.042 0.367 0.253 | 7 | 7.662 | -0.662 | 14.61 | 1.52 | 0.00 |
| F22 | 1 | 0.322 0.405 0.360 | 7 | 7.668 | -0.668 | 14.77 | 1.52 | 0.00 |
| F23 | 1 | 0.713 0.882 0.200 | 7 | 7.633 | -0.633 | 16.36 | 1.57 | 0.00 |
| F24 | 1 | 0.562 0.633 0.286 | 7 | 7.611 | -0.611 | 15.31 | 1.54 | 0.00 |
| F25 | 1 | 0.399 0.907 0.061 | 7 | 7.626 | -0.626 | 13.48 | 1.48 | 0.00 |
| F26 | 1 | 0.240 0.654 0.118 | 7 | 7.614 | -0.614 | 13.75 | 1.49 | 0.00 |
| F27 | 1 | 0.945 0.043 0.747 | 7 | 7.667 | -0.667 | 12.60 | 1.44 | 0.00 |
| F28 | 1 | 0.486 0.207 0.319 | 7 | 7.710 | -0.710 | 14.09 | 1.50 | 0.00 |
| F29 | 1 | 0.060 0.337 0.965 | 7 | 7.599 | -0.599 | 14.56 | 1.51 | 0.00 |
| F30 | 1 | 0.631 0.197 0.162 | 7 | 7.583 | -0.583 | 15.41 | 1.54 | 0.00 |
| F31 | 1 | 0.254 0.600 0.388 | 7 | 7.666 | -0.666 | 14.13 | 1.50 | 0.00 |
| F32 | 1 | 0.169 0.326 0.730 | 7 | 7.775 | -0.775 | 14.80 | 1.52 | 0.00 |
| F33 | 1 | 0.877 0.529 0.905 | 7 | 7.847 | -0.847 | 12.67 | 1.45 | 0.00 |
| F34 | 1 | 0.093 0.819 0.780 | 7 | 7.679 | -0.679 | 12.20 | 1.43 | +0.01 |
| F35 | 1 | 0.747 0.557 0.637 | 7 | 7.859 | -0.859 | 14.47 | 1.51 | 0.00 |
| F36 | 1 | 0.154 0.138 0.413 | 7 | 7.756 | -0.756 | 16.18 | 1.57 | 0.00 |

For an error bar the charges were found again in r²SCAN+U with lighter settings: 500 eV, a 1×1×1 mesh, a grid of 128×144×144 points and no rVV10.

```
* Integrated atomic properties
# Integrable properties 1 to 4
# Id   cp   ncp   Name  Z   mult     Volume            Pop             Lap          electrons
  1    1    1      C    6   --   1.14866656E+01  3.38029898E+00 -1.07402273E+00  1.36686031E+00
  2    2    2      F    9   --   1.07150045E+02  9.61036267E+00 -4.99314084E+00  7.62117637E+00
  3    3    3      F    9   --   8.83200629E+01  9.69439125E+00 -9.95728189E-01  7.67668445E+00
  4    4    4      F    9   --   9.53066099E+01  9.61766613E+00 -5.64238249E+00  7.64057027E+00
  5    5    5      F    9   --   9.81538425E+01  9.62595825E+00  2.17238408E-02  7.62789114E+00
  6    6    6      F    9   --   8.72521133E+01  9.66082930E+00  5.93392416E-01  7.66794593E+00
  7    7    7      F    9   --   9.98955509E+01  9.74760369E+00  1.24558981E+00  7.76337924E+00
  8    8    8      F    9   --   8.64063546E+01  9.64888994E+00 -3.26652250E+00  7.63495719E+00
  9    9    9      F    9   --   1.02794160E+02  9.76685578E+00  1.83750046E+00  7.66842922E+00
  10   10   10     F    9   --   9.75715836E+01  9.92793639E+00  1.60403509E+00  7.85455157E+00
  11   11   11     F    9   --   9.20317426E+01  9.70628027E+00  2.13586067E+00  7.68481736E+00
  12   12   12     F    9   --   1.03859474E+02  9.59366761E+00  4.50614681E-01  7.63980570E+00
  13   13   13     F    9   --   9.00316721E+01  9.82075234E+00  1.06252880E+00  7.85679547E+00
  14   14   14     F    9   --   9.23361034E+01  9.82839538E+00  7.70530904E-01  7.85281835E+00
  15   15   15     F    9   --   9.39081229E+01  9.87173899E+00 -2.30316894E+00  7.68329284E+00
  16   16   16     F    9   --   1.14182849E+02  9.56490125E+00  3.27507612E+00  7.57477193E+00
  17   17   17     F    9   --   1.07986003E+02  9.70912531E+00 -2.23696288E+00  7.63394340E+00
  18   18   18     F    9   --   9.18101469E+01  9.60407475E+00 -6.73967465E-01  7.62829156E+00
  19   19   19     F    9   --   9.15740772E+01  9.64127155E+00  3.35262081E-02  7.63364258E+00
  20   20   20     F    9   --   1.05559636E+02  9.65234571E+00  1.01794783E+01  7.69571249E+00
  21   21   21     F    9   --   1.00210128E+02  9.87025497E+00  1.77797233E+00  7.86042601E+00
  22   22   22     F    9   --   9.82808464E+01  9.62968266E+00  1.98612401E+00  7.65775104E+00
  23   23   23     F    9   --   9.93821226E+01  9.67245899E+00 -2.76021112E+00  7.66370404E+00
  24   24   24     F    9   --   1.10134365E+02  9.63159123E+00 -2.28031058E+00  7.63234987E+00
  25   25   25     F    9   --   1.03909258E+02  9.66920691E+00  8.39742899E-01  7.61185341E+00
  26   26   26     F    9   --   9.11120773E+01  9.61140663E+00  1.02068156E+00  7.62727236E+00
  27   27   27     F    9   --   9.26280249E+01  9.64682962E+00  2.38154381E+00  7.61309699E+00
  28   28   28     F    9   --   8.48104075E+01  9.65043116E+00  8.15107437E+00  7.66611486E+00
  29   29   29     F    9   --   9.50889589E+01  9.73640954E+00  4.07071707E+00  7.71184203E+00
  30   30   30     F    9   --   9.84801417E+01  9.56792637E+00 -3.69187269E+00  7.60117862E+00
  31   31   31     F    9   --   1.04154442E+02  9.54238422E+00 -4.31054464E-01  7.58432611E+00
  32   32   32     F    9   --   9.57954692E+01  9.62011411E+00 -1.44352294E+00  7.66817372E+00
  33   33   33     F    9   --   9.98454529E+01  9.77411364E+00  1.42648349E+00  7.77602621E+00
  34   34   34     F    9   --   8.54493228E+01  9.90709844E+00 -1.71645331E+00  7.84566319E+00
  35   35   35     F    9   --   8.21373266E+01  9.67607477E+00 -2.56634498E-01  7.67612189E+00
  36   36   36     F    9   --   9.74473774E+01  9.85770771E+00 -4.81289744E+00  7.85633302E+00
  37   37   37     F    9   --   1.09303588E+02  9.74585656E+00 -2.19547766E-01  7.75915299E+00
  38   38   38     Na   11  --   6.18295810E+01  9.97976707E+00 -3.40114502E+00  6.08795594E+00
  39   39   39     Na   11  --   5.78483187E+01  1.01317757E+01 -1.07022287E+00  6.09067734E+00
  40   40   40     Na   11  --   6.37906636E+01  1.01786163E+01 -1.77877614E+00  6.07788632E+00
  41   41   41     Na   11  --   6.06349728E+01  1.00870372E+01  2.92429186E+00  6.08424511E+00
  42   42   42     Si   14  --   1.58902339E+01  1.08786823E+01  2.89511007E+00  6.58655857E-01
  43   43   43     Mn   25  --   4.13087515E+01  2.19027191E+01  2.15880988E+00  1.27383265E+01
  44   44   44     Se   34  --   7.84549851E+01  3.09255953E+01  1.98090120E+00  3.58969471E+00
  45   45   45     Pt   78  --   8.32319784E+01  7.85331901E+01 -2.58783028E+00  1.60100625E+01
  46   46   46     Pt   78  --   8.16324135E+01  7.47364446E+01 -2.02670335E+00  1.60391742E+01
  47   47   47     Pb   82  --   1.44955200E+02  7.49907648E+01  1.58657032E+00  1.43529500E+01
  48   48   48     Pb   82  --   1.45980489E+02  7.61545278E+01 -5.25624438E+00  1.43663316E+01
  49   49   49     Pb   82  --   1.46836816E+02  7.81374397E+01 -4.62055860E+00  1.43382841E+01
  50   50   50     Pb   82  --   1.36348821E+02  7.58475412E+01  2.75642323E+00  1.43476638E+01
  51    --   --    ??   --  --   3.25883875E-01  2.46608607E-04  2.41763650E-01  2.47249182E-04
  52    --   --    ??   --  --   2.35616489E-01  1.24243360E-04  1.31814412E-01  1.23293108E-04
------------------------------------------------------------------------------------------------
  Sum                            4.62509085E+03  9.14967365E+02  1.61093361E-13  4.09000002E+02
```

critic2 took 7.5 s, reading the grids included, with 16 threads (AMD EPYC).

Then they were found with those settings in the hybrid HSE06, with no U.

```
       N       E                     dE             d eps       ncg     rms          rms(c)
DAV:   1    -0.302924763273E+03   -0.30292E+03   -0.13113E+01  1536   0.270E+01    0.532E+00
DAV:   2    -0.302864301250E+03    0.60462E-01   -0.72392E-01  1696   0.633E+00    0.318E+00
DAV:   3    -0.302767344647E+03    0.96957E-01   -0.14908E-01  1600   0.318E+00    0.225E+00
DAV:   4    -0.302733343396E+03    0.34001E-01   -0.52694E-02  1168   0.160E+00    0.170E+00
DAV:   5    -0.302720936615E+03    0.12407E-01   -0.22847E-02  1136   0.104E+00    0.126E+00
DAV:   6    -0.302716305658E+03    0.46310E-02   -0.78501E-03   768   0.599E-01    0.970E-01
DAV:   7    -0.302714457502E+03    0.18482E-02   -0.37435E-03   752   0.429E-01    0.721E-01
DAV:   8    -0.302713706364E+03    0.75114E-03   -0.14911E-03   656   0.290E-01    0.542E-01
DAV:   9    -0.302713359882E+03    0.34648E-03   -0.69671E-04   544   0.230E-01    0.407E-01
DAV:  10    -0.302713206473E+03    0.15341E-03   -0.55775E-04   544   0.196E-01    0.309E-01
DAV:  11    -0.302713149431E+03    0.57042E-04   -0.45444E-04   544   0.176E-01    0.235E-01
DAV:  12    -0.302713136747E+03    0.12684E-04   -0.36000E-04   480   0.164E-01    0.180E-01
DAV:  13    -0.302713138463E+03   -0.17168E-05   -0.27406E-04   448   0.152E-01    0.137E-01
DAV:  14    -0.302713147513E+03   -0.90495E-05   -0.20863E-04   448   0.133E-01
   1 F= -.30271315E+03 E0= -.30271315E+03  d E =-.213088E-54  mag=     3.0000
```

```
* Integrated atomic properties
# Integrable properties 1 to 4
# Id   cp   ncp   Name  Z   mult     Volume            Pop             Lap          electrons
  1    1    1      C    6   --   1.13200598E+01  3.36958349E+00 -1.09479491E+00  1.35611580E+00
  2    2    2      F    9   --   1.07485153E+02  9.62214090E+00 -1.92292612E+00  7.63281810E+00
  3    3    3      F    9   --   8.88514917E+01  9.71389382E+00 -1.96037497E+00  7.69583103E+00
  4    4    4      F    9   --   9.56549844E+01  9.62934070E+00 -6.38250332E+00  7.65244102E+00
  5    5    5      F    9   --   9.85996767E+01  9.63843987E+00  2.32386993E-01  7.64038438E+00
  6    6    6      F    9   --   8.74567848E+01  9.66371231E+00 -1.50375595E-01  7.67091738E+00
  7    7    7      F    9   --   1.00435781E+02  9.76258156E+00  8.50418603E-01  7.77782679E+00
  8    8    8      F    9   --   8.69766926E+01  9.66486217E+00 -2.54186776E+00  7.65083492E+00
  9    9    9      F    9   --   1.03114509E+02  9.78077277E+00  1.83148884E+00  7.68205932E+00
  10   10   10     F    9   --   9.76667408E+01  9.92778328E+00  1.48916786E+00  7.85467126E+00
  11   11   11     F    9   --   9.22050202E+01  9.71437314E+00  3.82228465E+00  7.69282909E+00
  12   12   12     F    9   --   1.03772305E+02  9.59651280E+00  4.53792041E-01  7.64273727E+00
  13   13   13     F    9   --   9.01250820E+01  9.82246866E+00  1.18369877E+00  7.85870228E+00
  14   14   14     F    9   --   9.22082930E+01  9.82631073E+00  9.19646668E-01  7.85118326E+00
  15   15   15     F    9   --   9.39790097E+01  9.87791993E+00 -2.48690111E+00  7.68942570E+00
  16   16   16     F    9   --   1.14364813E+02  9.57477221E+00  3.39839765E+00  7.58458221E+00
  17   17   17     F    9   --   1.08184126E+02  9.72041571E+00 -2.74082766E+00  7.64509354E+00
  18   18   18     F    9   --   9.20365134E+01  9.61557222E+00 -8.22700500E-01  7.63983326E+00
  19   19   19     F    9   --   9.17091758E+01  9.64815058E+00  1.53476049E-01  7.64052471E+00
  20   20   20     F    9   --   1.06039723E+02  9.66208659E+00  1.07926159E+01  7.70523033E+00
  21   21   21     F    9   --   1.00070809E+02  9.86821625E+00  1.42856104E+00  7.85878032E+00
  22   22   22     F    9   --   9.84572212E+01  9.63260201E+00  2.53486422E+00  7.66050247E+00
  23   23   23     F    9   --   9.96931184E+01  9.67554914E+00 -2.63541754E+00  7.66681916E+00
  24   24   24     F    9   --   1.10548107E+02  9.64345446E+00 -1.73876965E+00  7.64421514E+00
  25   25   25     F    9   --   1.04018548E+02  9.67924724E+00  5.73382221E-01  7.62196998E+00
  26   26   26     F    9   --   9.13898820E+01  9.62362993E+00  3.22951933E-01  7.63940161E+00
  27   27   27     F    9   --   9.28422403E+01  9.65843060E+00  2.90498508E+00  7.62467521E+00
  28   28   28     F    9   --   8.52195305E+01  9.66413359E+00  7.27311018E+00  7.67970297E+00
  29   29   29     F    9   --   9.57340149E+01  9.75614469E+00  4.74779815E+00  7.73121601E+00
  30   30   30     F    9   --   9.88499351E+01  9.58143432E+00 -3.34787272E+00  7.61455589E+00
  31   31   31     F    9   --   1.04514353E+02  9.54958655E+00 -3.80459491E-01  7.59118774E+00
  32   32   32     F    9   --   9.59280669E+01  9.62234554E+00 -1.76962017E+00  7.67056781E+00
  33   33   33     F    9   --   1.00311384E+02  9.78884294E+00  1.94957316E+00  7.79033457E+00
  34   34   34     F    9   --   8.55375272E+01  9.90862337E+00 -7.53352401E-01  7.84735941E+00
  35   35   35     F    9   --   8.24424023E+01  9.68496486E+00 -7.24003434E-01  7.68499109E+00
  36   36   36     F    9   --   9.76425684E+01  9.85911817E+00 -4.82322278E+00  7.85809047E+00
  37   37   37     F    9   --   1.10040796E+02  9.76233104E+00  5.66069953E-01  7.77487402E+00
  38   38   38     Na   11  --   6.20526370E+01  9.97932269E+00 -3.31970359E+00  6.08766445E+00
  39   39   39     Na   11  --   5.80640362E+01  1.01304985E+01 -1.02254838E+00  6.08979465E+00
  40   40   40     Na   11  --   6.40462633E+01  1.01782003E+01 -1.96354438E+00  6.07762280E+00
  41   41   41     Na   11  --   6.08795013E+01  1.00861514E+01  3.57892063E+00  6.08372369E+00
  42   42   42     Si   14  --   1.60206781E+01  1.08943155E+01  3.09595232E+00  6.73730625E-01
  43   43   43     Mn   25  --   4.13557223E+01  2.18857155E+01  2.38067417E+00  1.27206906E+01
  44   44   44     Se   34  --   7.74863369E+01  3.08690425E+01  1.77341410E+00  3.53384432E+00
  45   45   45     Pt   78  --   8.25323876E+01  7.84869851E+01 -2.13015222E+00  1.59636797E+01
  46   46   46     Pt   78  --   8.10237073E+01  7.46911480E+01 -2.15565720E+00  1.59935790E+01
  47   47   47     Pb   82  --   1.42791071E+02  7.49536058E+01  1.02130526E+00  1.43158026E+01
  48   48   48     Pb   82  --   1.43769292E+02  7.61158670E+01 -6.06585802E+00  1.43276654E+01
  49   49   49     Pb   82  --   1.44762271E+02  7.81004974E+01 -7.10236893E+00  1.43016881E+01
  50   50   50     Pb   82  --   1.34327825E+02  7.58062760E+01  3.80673869E-01  1.43068997E+01
  51    --   --    ??   --  --   3.15618837E-01  2.16950737E-04  2.49183529E-01  2.18396045E-04
  52    --   --    ??   --  --   2.37062818E-01  1.12051200E-04  1.27028993E-01  1.12621440E-04
------------------------------------------------------------------------------------------------
  Sum                            4.62509085E+03  9.14968303E+02 -2.27110275E-11  4.09000002E+02
```

The error bar is the root of the sum of the squares of the two changes in each element's mean. It covers the settings and the choice between these two functionals, and not the choice of how to divide space.

| Element | First run (e) | Lighter settings (e) | HSE06 (e) | ± |
| --- | --- | --- | --- | --- |
| Na | +0.915 | +0.915 | +0.915 | 0.001 |
| Mn | +2.273 | +2.262 | +2.279 | 0.021 |
| Si | +3.341 | +3.341 | +3.326 | 0.015 |
| Pt | +1.976 | +1.975 | +2.021 | 0.046 |
| Pb | +1.648 | +1.649 | +1.687 | 0.038 |
| Se | +2.409 | +2.410 | +2.466 | 0.056 |
| C | +2.641 | +2.633 | +2.644 | 0.013 |
| F | -0.691 | -0.690 | -0.699 | 0.009 |

Hirshfeld's rule divides space otherwise. It shares the density at each point among the atoms in proportion to their free, neutral densities, and usually gives smaller charges. Here it was applied to the smooth valence density of the first run.

```
* Integrated atomic properties
# Integrable properties 1 to 4
# Id   cp   ncp   Name  Z   mult     Volume            Pop             Lap          electrons
  1    1    1      C    6   --   6.70989713E+01  5.62886737E+00  6.72049456E+00  3.64687068E+00
  2    2    2      F    9   --   7.41049274E+01  9.28035193E+00 -1.68574139E+00  7.20812399E+00
  3    3    3      F    9   --   6.41952567E+01  9.22708011E+00 -1.99283664E+00  7.19721374E+00
  4    4    4      F    9   --   6.51550446E+01  9.19190968E+00 -1.90135820E+00  7.18503658E+00
  5    5    5      F    9   --   6.88159696E+01  9.21282017E+00 -1.71557761E+00  7.21300563E+00
  6    6    6      F    9   --   6.79474614E+01  9.03475903E+00 -1.98996652E+00  7.03883579E+00
  7    7    7      F    9   --   6.56172837E+01  9.26389949E+00 -1.99798092E+00  7.27255885E+00
  8    8    8      F    9   --   6.32231375E+01  9.21605390E+00 -1.83439941E+00  7.19928761E+00
  9    9    9      F    9   --   7.22244340E+01  9.17980328E+00 -1.92897240E+00  7.17833666E+00
  10   10   10     F    9   --   6.54046294E+01  9.19816596E+00 -2.35067885E+00  7.19443487E+00
  11   11   11     F    9   --   6.41562939E+01  9.22171984E+00 -1.93963271E+00  7.20989051E+00
  12   12   12     F    9   --   7.11524849E+01  9.21395224E+00 -1.67378935E+00  7.21830128E+00
  13   13   13     F    9   --   5.95085660E+01  9.19153443E+00 -2.51175481E+00  7.18084170E+00
  14   14   14     F    9   --   6.40349487E+01  9.20761540E+00 -2.32555509E+00  7.19040498E+00
  15   15   15     F    9   --   6.30410302E+01  9.20285795E+00 -1.98624257E+00  7.19798797E+00
  16   16   16     F    9   --   8.06620749E+01  9.22273848E+00 -1.42134313E+00  7.22404796E+00
  17   17   17     F    9   --   7.54095288E+01  9.13168881E+00 -1.91922135E+00  7.13469209E+00
  18   18   18     F    9   --   6.60121221E+01  9.23165568E+00 -1.76402275E+00  7.20226245E+00
  19   19   19     F    9   --   6.63453037E+01  9.19864262E+00 -1.71073459E+00  7.21470601E+00
  20   20   20     F    9   --   6.87371424E+01  9.18635379E+00 -1.97081948E+00  7.21184315E+00
  21   21   21     F    9   --   6.49317342E+01  9.22786507E+00 -2.40461326E+00  7.18691570E+00
  22   22   22     F    9   --   7.71215980E+01  9.02962904E+00 -1.88800436E+00  7.05121041E+00
  23   23   23     F    9   --   7.69578454E+01  9.03309793E+00 -1.91947923E+00  7.05117422E+00
  24   24   24     F    9   --   7.24142306E+01  9.28505797E+00 -1.76088178E+00  7.20922180E+00
  25   25   25     F    9   --   7.45229113E+01  9.21309540E+00 -1.53129923E+00  7.23552495E+00
  26   26   26     F    9   --   6.56304724E+01  9.32487097E+00 -1.75930107E+00  7.20691454E+00
  27   27   27     F    9   --   6.78395336E+01  9.21223927E+00 -1.66033437E+00  7.21276165E+00
  28   28   28     F    9   --   6.04379616E+01  9.21058657E+00 -1.96405355E+00  7.20046102E+00
  29   29   29     F    9   --   6.61232411E+01  9.20877450E+00 -2.04260534E+00  7.22753041E+00
  30   30   30     F    9   --   7.32284349E+01  9.20566443E+00 -1.58605567E+00  7.21615193E+00
  31   31   31     F    9   --   7.78184542E+01  9.16532787E+00 -1.76924931E+00  7.09056232E+00
  32   32   32     F    9   --   7.06306059E+01  9.02791923E+00 -2.05630706E+00  7.03887036E+00
  33   33   33     F    9   --   6.68530407E+01  9.29944813E+00 -1.95252639E+00  7.29319586E+00
  34   34   34     F    9   --   5.94590204E+01  9.16868095E+00 -2.44349731E+00  7.17407825E+00
  35   35   35     F    9   --   5.82639528E+01  9.16555771E+00 -2.03712395E+00  7.18891327E+00
  36   36   36     F    9   --   6.58925237E+01  9.19531275E+00 -2.37367462E+00  7.19397467E+00
  37   37   37     F    9   --   7.16127749E+01  9.26612866E+00 -1.91055364E+00  7.28680016E+00
  38   38   38     Na   11  --   1.46479170E+02  1.07378061E+01  2.88645296E+00  6.75853958E+00
  39   39   39     Na   11  --   1.23534920E+02  1.09560642E+01  3.01642936E+00  6.79081066E+00
  40   40   40     Na   11  --   1.48057402E+02  1.06848673E+01  2.93214815E+00  6.74096043E+00
  41   41   41     Na   11  --   1.46859060E+02  1.07863877E+01  2.95334624E+00  6.76026199E+00
  42   42   42     Si   14  --   1.06768085E+02  1.34002962E+01  9.84785072E+00  3.62134012E+00
  43   43   43     Mn   25  --   1.26596263E+02  2.42724952E+01  6.66260570E+00  1.44696758E+01
  44   44   44     Se   34  --   1.43433155E+02  3.23935302E+01  6.44536546E+00  5.32987748E+00
  45   45   45     Pt   78  --   1.39590520E+02  7.52983762E+01  4.99287303E+00  1.73199679E+01
  46   46   46     Pt   78  --   1.33358135E+02  7.73378345E+01  4.91553606E+00  1.73467406E+01
  47   47   47     Pb   82  --   2.26657430E+02  7.98343034E+01  4.50436976E+00  1.53635350E+01
  48   48   48     Pb   82  --   2.27534990E+02  8.28111330E+01  4.55485280E+00  1.53885638E+01
  49   49   49     Pb   82  --   2.26615047E+02  8.94863741E+01  4.57248384E+00  1.53562647E+01
  50   50   50     Pb   82  --   2.07021726E+02  7.81699379E+01  4.67537926E+00  1.53705173E+01
------------------------------------------------------------------------------------------------
  Sum                            4.62509085E+03  9.32851133E+02  3.07061931E-10  4.08999999E+02
```

critic2 took 28.9 s, reading the grids included, with 16 threads (AMD EPYC).

| Element | Valence | Mean N | Hirshfeld charge (e) | Bader charge (e) |
| --- | --- | --- | --- | --- |
| Na | 7 | 6.763 | +0.237 | +0.915 |
| Mn | 15 | 14.470 | +0.530 | +2.273 |
| Si | 4 | 3.621 | +0.379 | +3.341 |
| Pt | 18 | 17.333 | +0.667 | +1.976 |
| Pb | 16 | 15.370 | +0.630 | +1.648 |
| Se | 6 | 5.330 | +0.670 | +2.409 |
| C | 4 | 3.647 | +0.353 | +2.641 |
| F | 7 | 7.187 | -0.187 | -0.691 |

The nominal charges are oxidation states that were assumed with the composition, and not calculated, so they need not be this structure's. Against them the mean Bader charges are Na +0.92 for +1 (92%), Mn +2.27 for +4 (57%), Si +3.34 for +4 (84%), Pt +1.98 for +4 (49%), Pb +1.65 for +2 (82%), Se +2.41 for +4 (60%), C +2.64 for +4 (66%) and F -0.69 for -1 (69%).

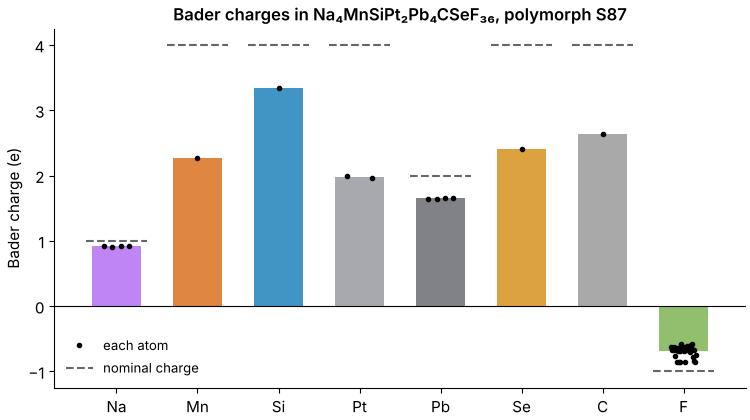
The Bader charge of each atom (dots) and each element's mean (bars), with the assumed nominal charges (dashed).

Neighbours are pairs with no third atom in the sphere that they span, and within 1.2 times either atom's nearest distance, with each distance scaled by the two covalent radii. A contact with under a fifth of the density of the densest one between the same elements is left out, as is one whose line dips twice. Along each pair's straight line the density of all electrons was interpolated, and its least value found. That lies close to the bond critical point of an unbent bond. It is low where closed shells touch, and higher where electrons are shared. Its place divides the distance into two radii.

| Pair | Distance (Å) | In the cell | Least density (e/Å³) | First radius (Å) | Second radius (Å) |
| --- | --- | --- | --- | --- | --- |
| C–F5 | 1.318 | 1 | 2.088 | 0.43 | 0.88 |
| C–F22 | 1.323 | 1 | 2.060 | 0.44 | 0.89 |
| C–F21 | 1.323 | 1 | 2.068 | 0.44 | 0.89 |
| C–F31 | 1.338 | 1 | 1.987 | 0.45 | 0.88 |
| Se–F30 | 1.712 | 1 | 1.304 | 0.82 | 0.89 |
| Se–F16 | 1.792 | 1 | 1.083 | 0.86 | 0.93 |
| Se–F8 | 1.855 | 1 | 0.948 | 0.91 | 0.95 |
| Se–F2 | 1.907 | 1 | 0.840 | 0.95 | 0.95 |
| Se–F28 | 2.011 | 1 | 0.666 | 1.01 | 1.01 |
| Pt2–F15 | 1.916 | 1 | 0.976 | 1.00 | 0.92 |
| Pt1–F24 | 1.939 | 1 | 0.905 | 1.01 | 0.93 |
| Pt1–F26 | 1.940 | 1 | 0.896 | 1.01 | 0.93 |
| Pt2–F29 | 1.942 | 1 | 0.897 | 1.01 | 0.93 |
| Pt2–F17 | 1.946 | 1 | 0.882 | 1.01 | 0.93 |
| Pt1–F25 | 1.947 | 1 | 0.867 | 1.01 | 0.93 |
| Pt1–F4 | 1.947 | 1 | 0.878 | 1.01 | 0.93 |
| Pt2–F1 | 1.948 | 1 | 0.876 | 1.01 | 0.94 |
| Pt2–F7 | 1.954 | 1 | 0.855 | 1.02 | 0.94 |
| Pt1–F23 | 1.956 | 1 | 0.855 | 1.02 | 0.94 |
| Pt1–F3 | 1.957 | 1 | 0.840 | 1.02 | 0.94 |
| Pt2–F27 | 1.978 | 1 | 0.796 | 1.03 | 0.95 |
| Mn–F11 | 1.768 | 1 | 0.972 | 0.88 | 0.88 |
| Mn–F18 | 1.775 | 1 | 0.963 | 0.89 | 0.89 |
| Mn–F34 | 1.808 | 1 | 0.856 | 0.90 | 0.90 |
| Mn–F14 | 1.817 | 1 | 0.835 | 0.89 | 0.93 |
| Mn–F10 | 1.827 | 1 | 0.817 | 0.90 | 0.93 |
| Mn–F19 | 1.841 | 1 | 0.790 | 0.90 | 0.94 |
| Si–F13 | 1.676 | 1 | 0.838 | 0.69 | 0.99 |
| Si–F9 | 1.683 | 1 | 0.817 | 0.69 | 0.99 |
| Si–F35 | 1.693 | 1 | 0.796 | 0.69 | 1.00 |
| Si–F33 | 1.694 | 1 | 0.790 | 0.69 | 1.00 |
| Si–F20 | 1.704 | 1 | 0.774 | 0.70 | 1.01 |
| Si–F12 | 1.725 | 1 | 0.721 | 0.71 | 1.02 |
| Pb3–F6 | 2.254 | 1 | 0.447 | 1.22 | 1.04 |
| Pb2–F36 | 2.264 | 1 | 0.434 | 1.22 | 1.04 |
| Pb1–F36 | 2.270 | 1 | 0.427 | 1.23 | 1.04 |
| Pb4–F32 | 2.326 | 1 | 0.379 | 1.26 | 1.07 |
| Pb1–F6 | 2.327 | 1 | 0.373 | 1.26 | 1.07 |
| Pb2–F32 | 2.328 | 1 | 0.377 | 1.26 | 1.07 |
| Pb3–F34 | 2.445 | 1 | 0.276 | 1.32 | 1.12 |
| Pb3–F25 | 2.452 | 1 | 0.269 | 1.32 | 1.13 |
| Pb1–F14 | 2.495 | 1 | 0.248 | 1.35 | 1.15 |
| Pb4–F33 | 2.530 | 1 | 0.234 | 1.37 | 1.16 |
| Pb1–F28 | 2.538 | 1 | 0.221 | 1.37 | 1.17 |
| Pb2–F10 | 2.539 | 1 | 0.232 | 1.37 | 1.17 |
| Pb4–F3 | 2.546 | 1 | 0.229 | 1.37 | 1.17 |
| Pb4–F29 | 2.595 | 1 | 0.203 | 1.40 | 1.19 |
| Pb3–F12 | 2.613 | 1 | 0.178 | 1.41 | 1.20 |
| Pb4–F7 | 2.639 | 1 | 0.183 | 1.43 | 1.21 |
| Pb3–F28 | 2.643 | 1 | 0.185 | 1.43 | 1.22 |
| Pb2–F23 | 2.654 | 1 | 0.185 | 1.43 | 1.22 |
| Pb2–F19 | 2.670 | 1 | 0.168 | 1.44 | 1.23 |
| Pb2–F27 | 2.679 | 1 | 0.168 | 1.45 | 1.23 |
| Pb3–F27 | 2.681 | 1 | 0.175 | 1.45 | 1.23 |
| Pb4–F2 | 2.737 | 1 | 0.144 | 1.48 | 1.26 |
| Pb4–F18 | 2.748 | 1 | 0.149 | 1.48 | 1.26 |
| Pb4–F26 | 2.755 | 1 | 0.146 | 1.49 | 1.27 |
| Na4–F11 | 2.220 | 1 | 0.141 | 1.04 | 1.18 |
| Na1–F32 | 2.222 | 1 | 0.155 | 1.02 | 1.20 |
| Na1–F8 | 2.247 | 1 | 0.140 | 1.03 | 1.21 |
| Na1–F9 | 2.284 | 1 | 0.131 | 1.05 | 1.23 |
| Na3–F6 | 2.292 | 1 | 0.126 | 1.05 | 1.24 |
| Na1–F20 | 2.296 | 1 | 0.126 | 1.06 | 1.24 |
| Na3–F33 | 2.303 | 1 | 0.122 | 1.06 | 1.24 |
| Na3–F14 | 2.312 | 1 | 0.115 | 1.06 | 1.25 |
| Na2–F13 | 2.341 | 1 | 0.113 | 1.08 | 1.26 |
| Na2–F24 | 2.348 | 1 | 0.111 | 1.08 | 1.27 |
| Na4–F13 | 2.352 | 1 | 0.108 | 1.08 | 1.27 |
| Na2–F10 | 2.362 | 1 | 0.102 | 1.09 | 1.28 |
| Na4–F1 | 2.373 | 1 | 0.102 | 1.09 | 1.28 |
| Na4–F23 | 2.380 | 1 | 0.100 | 1.09 | 1.29 |
| Na2–F4 | 2.393 | 1 | 0.098 | 1.10 | 1.29 |
| Na3–F26 | 2.405 | 1 | 0.086 | 1.11 | 1.30 |
| Na2–F35 | 2.428 | 1 | 0.089 | 1.12 | 1.31 |
| Na1–F3 | 2.433 | 1 | 0.082 | 1.12 | 1.31 |
| Na4–F20 | 2.474 | 1 | 0.079 | 1.14 | 1.34 |
| Na2–F27 | 2.478 | 1 | 0.077 | 1.14 | 1.34 |
| Na2–F17 | 2.486 | 1 | 0.075 | 1.14 | 1.34 |
| Na4–F17 | 2.518 | 1 | 0.069 | 1.16 | 1.36 |
| Na3–F31 | 2.541 | 1 | 0.058 | 1.17 | 1.37 |
| Na3–F20 | 2.576 | 1 | 0.061 | 1.16 | 1.42 |
| Na4–F3 | 2.711 | 1 | 0.042 | 1.22 | 1.49 |
| Na3–F16 | 2.747 | 1 | 0.031 | 1.26 | 1.48 |
| Na2–F12 | 2.768 | 1 | 0.041 | 1.25 | 1.52 |

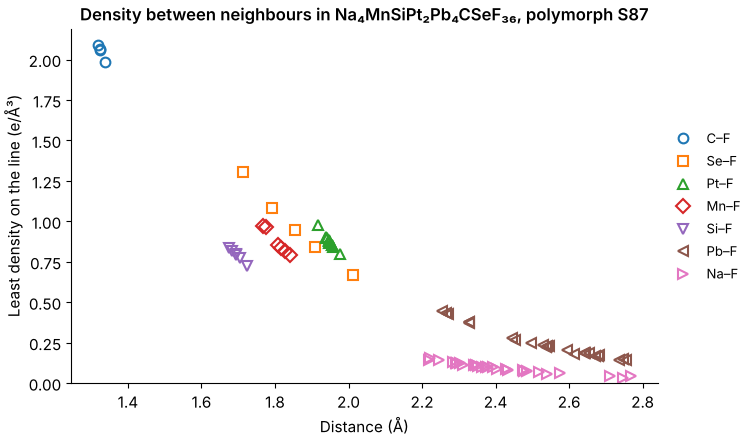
The least electron density on the straight line between each pair of neighbours, against their distance.

This is the density in e/Å³ along the densest contact of each pair of elements, against the share of the way from the first atom to the second.

| Share | C–F, 1.32 Å | Se–F, 1.71 Å | Pt–F, 1.92 Å | Mn–F, 1.77 Å | Si–F, 1.68 Å | Pb–F, 2.25 Å | Na–F, 2.22 Å |
| --- | --- | --- | --- | --- | --- | --- | --- |
| 0.15 | 12.5 | 75.2 | 102 | 22.2 | 32.5 | 45.5 | 12.6 |
| 0.20 | 4.4 | 32 | 28.2 | 15.5 | 12.9 | 18.8 | 5.44 |
| 0.25 | 2.52 | 12.1 | 12.4 | 9.58 | 4.89 | 9.42 | 2.27 |
| 0.30 | 2.13 | 4.83 | 6.48 | 5.21 | 2.01 | 4.53 | 0.953 |
| 0.35 | 2.09 | 2.37 | 3.45 | 2.77 | 1.07 | 2.21 | 0.423 |
| 0.40 | 2.18 | 1.57 | 1.94 | 1.59 | 0.845 | 1.16 | 0.218 |
| 0.45 | 2.35 | 1.33 | 1.26 | 1.09 | 0.882 | 0.679 | 0.157 |
| 0.50 | 2.64 | 1.32 | 1 | 0.972 | 1.05 | 0.483 | 0.175 |
| 0.55 | 3.06 | 1.48 | 1 | 1.1 | 1.36 | 0.451 | 0.259 |
| 0.60 | 3.68 | 1.83 | 1.2 | 1.46 | 1.85 | 0.553 | 0.431 |
| 0.65 | 4.6 | 2.43 | 1.65 | 2.09 | 2.6 | 0.835 | 0.764 |
| 0.70 | 5.88 | 3.41 | 2.43 | 3.13 | 3.76 | 1.42 | 1.4 |
| 0.75 | 7.49 | 4.92 | 3.75 | 4.76 | 5.5 | 2.53 | 2.59 |
| 0.80 | 9.46 | 7.06 | 5.82 | 7.15 | 7.91 | 4.58 | 4.77 |
| 0.85 | 14 | 9.82 | 8.65 | 10.2 | 11 | 7.96 | 8.31 |

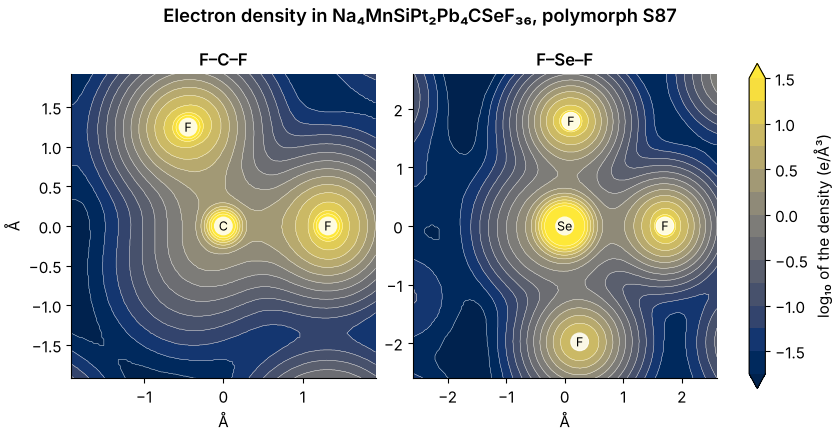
The density of all electrons in planes through F–C–F and F–Se–F, with contours a quarter of a decade apart. Atoms within 0.35 Å of a plane are labelled.

The electron localisation function, ELF, is near 1 where electrons pair, 0.5 in a uniform gas, and near 0 between closed shells. It was found from the smooth valence orbitals, as the mean of the two spins', on a grid of 56×60×60 points, so it is only qualitative near a nucleus, and means nothing inside the cores. These are its values along the same lines.

| Share | C–F | Se–F | Pt–F | Mn–F | Si–F | Pb–F | Na–F |
| --- | --- | --- | --- | --- | --- | --- | --- |
| 0.25 | 0.47 | 0.64 | 0.67 | 0.66 | 0.21 | 0.15 | 0.30 |
| 0.30 | 0.65 | 0.67 | 0.52 | 0.57 | 0.39 | 0.17 | 0.32 |
| 0.35 | 0.78 | 0.69 | 0.34 | 0.42 | 0.57 | 0.26 | 0.17 |
| 0.40 | 0.84 | 0.71 | 0.20 | 0.24 | 0.70 | 0.33 | 0.05 |
| 0.45 | 0.86 | 0.72 | 0.15 | 0.15 | 0.76 | 0.28 | 0.01 |
| 0.50 | 0.85 | 0.72 | 0.19 | 0.20 | 0.80 | 0.17 | 0.08 |
| 0.55 | 0.83 | 0.74 | 0.34 | 0.41 | 0.82 | 0.16 | 0.32 |
| 0.60 | 0.80 | 0.76 | 0.56 | 0.67 | 0.83 | 0.33 | 0.61 |
| 0.65 | 0.75 | 0.77 | 0.72 | 0.79 | 0.83 | 0.59 | 0.77 |
| 0.70 | 0.68 | 0.76 | 0.77 | 0.80 | 0.81 | 0.77 | 0.82 |
| 0.75 | 0.60 | 0.71 | 0.75 | 0.77 | 0.77 | 0.82 | 0.85 |

| Pair | Mean ELF where the density is least |
| --- | --- |
| C–F | 0.75 |
| Se–F | 0.57 |
| Pt–F | 0.20 |
| Mn–F | 0.18 |
| Si–F | 0.70 |
| Pb–F | 0.09 |
| Na–F | 0.01 |

Only the outer shell of Si counts in this ELF, which raises it beside that element even where a bond is ionic. A high value there doesn't show covalent bonding.

Its maxima above 0.6 that lie over 0.45 Å from every nucleus mark bonding pairs, lone pairs, or the closed outer shell of an anion or a cation. One this close to a heavy atom can lie inside its core. In a void with almost no density the function is unreliable. Those over 0.5 Å beyond the nearest atom's covalent radius aren't listed. This is the highest beside each site.

| Nearest site | ELF | Fractional position | Distance (Å) | Next nearest | Its distance (Å) |
| --- | --- | --- | --- | --- | --- |
| Na1 | 1.00 | 0.571 0.317 0.967 | 1.49 | F15 | 1.94 |
| Pb3 | 1.00 | 0.179 0.183 0.150 | 1.83 | F1 | 2.07 |
| Se | 0.99 | 0.661 0.433 0.350 | 0.82 | F2 | 2.10 |
| Na3 | 0.96 | 0.911 0.800 0.217 | 1.89 | F23 | 2.14 |
| F21 | 0.88 | 0.000 0.400 0.250 | 0.57 | C | 1.60 |
| F31 | 0.88 | 0.304 0.617 0.367 | 0.58 | C | 1.62 |
| F5 | 0.88 | 0.196 0.483 0.533 | 0.54 | C | 1.55 |
| F22 | 0.88 | 0.304 0.400 0.300 | 0.52 | C | 1.54 |
| F29 | 0.87 | 0.054 0.367 0.017 | 0.58 | Pt2 | 2.14 |
| F30 | 0.87 | 0.661 0.167 0.200 | 0.54 | Se | 1.97 |
| F15 | 0.87 | 0.768 0.283 0.967 | 0.56 | Pt2 | 2.11 |
| F1 | 0.87 | 0.929 0.117 0.067 | 0.58 | Pt2 | 2.13 |
| F24 | 0.87 | 0.500 0.600 0.283 | 0.56 | Pt1 | 2.10 |
| F23 | 0.87 | 0.732 0.833 0.183 | 0.57 | Pt1 | 2.16 |
| F4 | 0.86 | 0.518 0.933 0.383 | 0.56 | Pt1 | 2.20 |
| F26 | 0.86 | 0.232 0.600 0.133 | 0.56 | Pt1 | 2.22 |
| F17 | 0.86 | 0.589 0.950 0.733 | 0.52 | Na4 | 2.12 |
| F7 | 0.86 | 0.714 0.233 0.633 | 0.53 | Pt2 | 2.17 |
| F25 | 0.86 | 0.393 0.883 0.000 | 0.57 | Pt1 | 2.12 |
| F3 | 0.86 | 0.429 0.583 0.967 | 0.56 | Na1 | 1.91 |
| F8 | 0.86 | 0.411 0.367 0.117 | 0.59 | Se | 2.05 |
| F16 | 0.86 | 0.821 0.450 0.217 | 0.54 | Se | 1.99 |
| F27 | 0.86 | 0.893 0.983 0.717 | 0.55 | Na2 | 1.94 |
| F34 | 0.86 | 0.018 0.800 0.750 | 0.56 | Mn | 2.05 |
| F10 | 0.86 | 0.893 0.800 0.433 | 0.53 | Mn | 2.02 |
| F13 | 0.86 | 0.500 0.633 0.683 | 0.56 | Si | 2.00 |
| F18 | 0.86 | 0.071 0.600 0.517 | 0.53 | Mn | 2.07 |
| F2 | 0.86 | 0.893 0.350 0.417 | 0.58 | Se | 2.06 |
| F33 | 0.86 | 0.857 0.467 0.883 | 0.54 | Si | 1.99 |
| F9 | 0.86 | 0.500 0.400 0.650 | 0.55 | Si | 1.94 |
| F35 | 0.86 | 0.696 0.500 0.583 | 0.57 | Si | 2.01 |
| F19 | 0.86 | 0.268 0.067 0.767 | 0.57 | Mn | 2.08 |
| F12 | 0.86 | 0.857 0.817 0.900 | 0.56 | Si | 1.97 |
| F20 | 0.86 | 0.696 0.683 0.983 | 0.54 | Na4 | 2.00 |
| F14 | 0.86 | 0.196 0.800 0.433 | 0.55 | Na3 | 2.07 |
| F11 | 0.86 | 0.393 0.850 0.717 | 0.57 | Mn | 2.03 |
| F28 | 0.85 | 0.518 0.167 0.317 | 0.55 | Se | 2.10 |
| F36 | 0.85 | 0.143 0.167 0.367 | 0.55 | F22 | 2.43 |
| F6 | 0.85 | 0.232 0.883 0.217 | 0.54 | Na3 | 2.17 |
| F32 | 0.85 | 0.232 0.350 0.733 | 0.54 | Na1 | 1.82 |
| C | 0.84 | 0.232 0.517 0.383 | 0.58 | F31 | 0.76 |
| Mn | 0.74 | 0.143 0.800 0.650 | 0.46 | F34 | 1.54 |
| Pb1 | 0.73 | 0.446 0.033 0.683 | 1.84 | F17 | 1.89 |

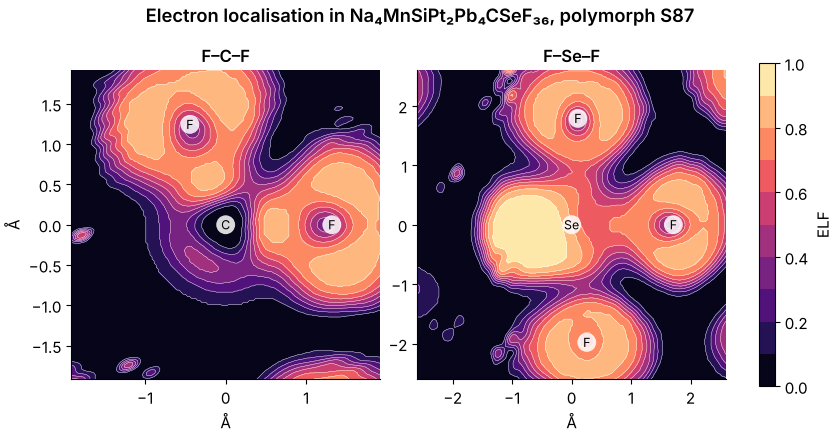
The electron localisation function of the valence electrons in planes through F–C–F and F–Se–F. Atoms within 0.35 Å of a plane are labelled, and values inside their cores mean nothing. Any specks or ragged edges where the density is low are numerical noise.

VASP averages an electron's electrostatic energy in the smooth density over a small sphere round each nucleus. Between atoms of one element, a lower energy tends to bind the core electrons more tightly. It isn't a core level, which also feels exchange and correlation, and the true shape of the atom's own shells inside its sphere. So calculated core levels can split by more or less. These are VASP's values in eV, with the atoms in order of atomic number.

```
 average (electrostatic) potential at core
       1-126.5448       2-120.9783       3-121.1755       4-121.2915       5-121.0001
       6-122.8746       7-120.1182       8-121.2631       9-121.4580      10-120.6969
      11-120.8402      12-120.5208      13-120.7330      14-120.6871      15-121.1236
      16-120.2126      17-121.6512      18-120.8790      19-120.6901      20-120.8188
      21-120.8051      22-122.8740      23-122.9169      24-120.8996      25-120.5061
      26-120.9104      27-120.8158      28-121.2376      29-120.9141      30-120.6905
      31-122.2995      32-122.9926      33-119.8994      34-121.0197      35-121.1434
      36-120.8352      37-119.8514      38 -50.8858      39 -50.9256      40 -51.1431
      41 -50.8883      42 -91.4017      43-100.7470      44 -65.2835      45-102.1584
      46-102.1021      47 -59.3067      48 -59.2111      49 -59.4905      50 -59.3813
```

| Site | Energy at the core (eV) | Below the element's mean (eV) | Madelung potential of the Bader charges (V) | Of the nominal charges (V) |
| --- | --- | --- | --- | --- |
| Na1 | -50.886 | -0.07 | -10.43 | -13.27 |
| Na2 | -50.926 | -0.04 | -8.80 | -9.95 |
| Na3 | -51.143 | +0.18 | -10.45 | -13.17 |
| Na4 | -50.888 | -0.07 | -10.12 | -12.41 |
| Mn | -100.747 | 0.00 | -23.87 | -39.28 |
| Si | -91.402 | 0.00 | -34.25 | -41.38 |
| Pt1 | -102.158 | +0.03 | -20.00 | -36.59 |
| Pt2 | -102.102 | -0.03 | -19.26 | -35.99 |
| Pb1 | -59.307 | -0.04 | -14.39 | -18.32 |
| Pb2 | -59.211 | -0.14 | -14.26 | -18.31 |
| Pb3 | -59.490 | +0.14 | -14.31 | -18.09 |
| Pb4 | -59.381 | +0.03 | -13.75 | -17.24 |
| C | -126.545 | 0.00 | -31.65 | -47.72 |
| Se | -65.284 | 0.00 | -23.25 | -37.52 |
| F1 | -120.978 | -0.12 | +6.86 | +12.29 |
| F2 | -121.175 | +0.07 | +8.62 | +13.01 |
| F3 | -121.291 | +0.19 | +7.56 | +12.93 |
| F4 | -121.000 | -0.10 | +7.62 | +13.63 |
| F5 | -122.875 | +1.77 | +12.80 | +19.12 |
| F6 | -120.118 | -0.98 | +7.24 | +8.13 |
| F7 | -121.263 | +0.16 | +8.39 | +14.61 |
| F8 | -121.458 | +0.36 | +8.59 | +12.98 |
| F9 | -120.697 | -0.40 | +13.12 | +14.76 |
| F10 | -120.840 | -0.26 | +9.09 | +14.78 |
| F11 | -120.521 | -0.58 | +7.71 | +13.10 |
| F12 | -120.733 | -0.37 | +12.93 | +14.54 |
| F13 | -120.687 | -0.41 | +13.42 | +15.21 |
| F14 | -121.124 | +0.02 | +8.50 | +13.28 |
| F15 | -120.213 | -0.89 | +5.19 | +10.82 |
| F16 | -121.651 | +0.55 | +7.59 | +12.31 |
| F17 | -120.879 | -0.22 | +7.53 | +13.28 |
| F18 | -120.690 | -0.41 | +8.25 | +14.46 |
| F19 | -120.819 | -0.28 | +8.42 | +13.16 |
| F20 | -120.805 | -0.30 | +12.83 | +13.92 |
| F21 | -122.874 | +1.77 | +12.48 | +18.93 |
| F22 | -122.917 | +1.82 | +13.32 | +20.35 |
| F23 | -120.900 | -0.20 | +7.02 | +12.40 |
| F24 | -120.506 | -0.59 | +7.19 | +13.93 |
| F25 | -120.910 | -0.19 | +6.84 | +12.34 |
| F26 | -120.816 | -0.28 | +6.75 | +12.34 |
| F27 | -121.238 | +0.14 | +8.83 | +14.79 |
| F28 | -120.914 | -0.19 | +8.86 | +12.80 |
| F29 | -120.691 | -0.41 | +6.39 | +12.36 |
| F30 | -122.299 | +1.20 | +6.84 | +11.90 |
| F31 | -122.993 | +1.89 | +12.96 | +19.51 |
| F32 | -119.899 | -1.20 | +7.51 | +8.32 |
| F33 | -121.020 | -0.08 | +13.32 | +15.09 |
| F34 | -121.143 | +0.04 | +9.37 | +15.02 |
| F35 | -120.835 | -0.27 | +14.17 | +16.93 |
| F36 | -119.851 | -1.25 | +6.96 | +8.04 |

The Madelung potentials are Ewald sums over point charges at the other nuclei. A higher one binds electrons more tightly, but it leaves out the atom's own charge and the shapes of its neighbours, so it need not follow small shifts. Their energy, E = ½ Σ qV, is -7.50 eV per atom with the Bader charges and -16.42 with the nominal ones.

## Inelastic neutron scattering of polymorph S87

The phonons here are calculated in the learned interatomic potential that was used for the structure search.

A neutron that creates a phonon loses that phonon's energy, so the scattering at each momentum transfer Q maps the spectrum. For one mode of angular frequency ω and eigenvector e, the strength is |Σ b·exp(−Q·U·Q/2)·(Q·e)/√m|²·(n + 1)·ħ/(2ω). Σ runs over the primitive cell's N atoms, b is the natural element's coherent scattering length in pymatgen's table, U the atom's mean square displacement, m its mass and n the mode's occupation. The dynamical matrix is taken at Q with the atoms' positions in its phases, so e already holds the phase factor through which the atoms interfere. S(Q, E) is the sum of the strengths in an energy bin, averaged over the directions of Q, and divided by N and by the bin's width. Modes under 0.1 THz are left out.

### Polymorph S87

The phonons are the learned potential's, from a supercell of 2900 atoms. In each of 40 shells of Q, 0.25 1/Å thick, 100 vectors were drawn at random. The table gives S(Q, E) in thousandths of fm² per meV and atom, averaged over ranges of Q in 1/Å. Empty rows are skipped. Below the optical modes the scattering comes from few of the vectors, and is the least sure. Warming fills the low modes, but its thermal factor also weakens every one-phonon line, so the warm spectrum can lie under the cold one at high energies.

| Energy (meV) | 20 K, Q 0 to 2 | 20 K, Q 2 to 4 | 20 K, Q 4 to 6 | 20 K, Q 6 to 8 | 20 K, Q 8 to 10 | 300 K, Q 2 to 10 |
| --- | --- | --- | --- | --- | --- | --- |
| 0.0 to 2.6 | 23.3 | 160.3 | 330.7 | 499.4 | 570.8 | 824.6 |
| 2.6 to 5.2 | 8.0 | 83.9 | 186.2 | 312.4 | 414.1 | 393.2 |
| 5.2 to 7.8 | 7.3 | 70.1 | 163.4 | 273.1 | 366.5 | 237.4 |
| 7.8 to 10.4 | 6.5 | 61.6 | 138.9 | 228.2 | 299.1 | 141.7 |
| 10.4 to 13.0 | 4.7 | 51.2 | 115.1 | 190.4 | 251.3 | 97.4 |
| 13.0 to 15.6 | 3.2 | 37.5 | 86.9 | 138.0 | 190.0 | 67.8 |
| 15.6 to 18.2 | 2.4 | 25.1 | 58.1 | 96.1 | 129.4 | 41.1 |
| 18.2 to 20.8 | 1.3 | 11.0 | 25.6 | 42.7 | 58.1 | 16.7 |
| 20.8 to 23.4 | 1.5 | 10.6 | 25.7 | 40.8 | 57.3 | 14.8 |
| 23.4 to 26.0 | 1.8 | 10.6 | 26.0 | 43.2 | 58.3 | 14.0 |
| 26.0 to 28.6 | 2.9 | 16.0 | 41.4 | 68.2 | 92.5 | 20.4 |
| 28.6 to 31.2 | 2.2 | 14.3 | 35.7 | 59.3 | 82.0 | 17.6 |
| 31.2 to 33.8 | 2.2 | 15.2 | 37.8 | 60.7 | 87.5 | 18.5 |
| 33.8 to 36.4 | 2.4 | 14.4 | 35.4 | 64.7 | 85.3 | 17.4 |
| 36.4 to 39.0 | 2.5 | 11.3 | 29.1 | 50.5 | 69.2 | 13.0 |
| 39.0 to 41.6 | 1.0 | 4.7 | 12.2 | 21.4 | 27.6 | 5.6 |
| 41.6 to 44.2 | 0.9 | 3.2 | 8.4 | 15.6 | 21.7 | 4.1 |
| 44.2 to 46.8 | 0.6 | 2.6 | 7.1 | 12.3 | 17.0 | 3.2 |
| 46.8 to 49.4 | 0.7 | 2.8 | 7.4 | 13.1 | 16.2 | 2.8 |
| 49.4 to 52.0 | 0.8 | 2.8 | 8.0 | 13.7 | 16.1 | 2.6 |
| 52.0 to 54.6 | 0.6 | 2.4 | 6.8 | 11.6 | 14.2 | 2.1 |
| 54.6 to 57.2 | 0.7 | 3.5 | 8.3 | 11.8 | 16.1 | 1.8 |
| 57.2 to 59.8 | 0.1 | 1.4 | 3.1 | 5.2 | 7.4 | 1.3 |
| 59.8 to 62.4 | 0.6 | 4.2 | 12.5 | 20.7 | 26.5 | 4.4 |
| 62.4 to 65.0 | 0.3 | 2.6 | 6.2 | 9.5 | 14.2 | 2.3 |
| 65.0 to 67.6 | 0.1 | 1.2 | 2.9 | 5.0 | 7.2 | 1.4 |
| 67.6 to 70.2 | 0.2 | 1.2 | 3.2 | 5.0 | 7.3 | 1.7 |
| 70.2 to 72.8 | 0.6 | 4.4 | 11.5 | 19.6 | 29.8 | 6.0 |
| 72.8 to 75.4 | 1.0 | 5.1 | 14.1 | 22.7 | 35.2 | 6.4 |
| 75.4 to 78.0 | 0.5 | 2.0 | 5.3 | 9.8 | 12.9 | 2.2 |
| 78.0 to 80.6 | 0.6 | 2.9 | 11.6 | 14.7 | 18.6 | 2.3 |
| 80.6 to 83.2 | 0.5 | 1.2 | 3.8 | 6.6 | 8.4 | 1.3 |
| 83.2 to 85.9 | 0.1 | 0.7 | 2.1 | 3.3 | 4.6 | 0.8 |
| 91.1 to 93.7 | 0.3 | 1.5 | 3.0 | 6.2 | 7.2 | 1.3 |
| 93.7 to 96.3 | 0.1 | 0.7 | 1.1 | 2.8 | 3.2 | 0.6 |
| 96.3 to 98.9 | 0.1 | 0.6 | 0.8 | 2.0 | 2.3 | 0.4 |
| 98.9 to 101.5 | 0.0 | 0.1 | 0.1 | 0.4 | 0.4 | 0.1 |
| 111.9 to 114.5 | 0.2 | 0.4 | 1.7 | 1.9 | 2.3 | 0.2 |
| 153.5 to 156.1 | 0.0 | 0.5 | 0.8 | 1.1 | 1.3 | 0.1 |
| 156.1 to 158.7 | 0.1 | 0.7 | 0.8 | 1.2 | 1.7 | 0.1 |
| 158.7 to 161.3 | 0.1 | 1.2 | 1.7 | 2.8 | 4.1 | 0.3 |
| 161.3 to 163.9 | 0.1 | 1.3 | 1.7 | 3.4 | 4.5 | 0.4 |

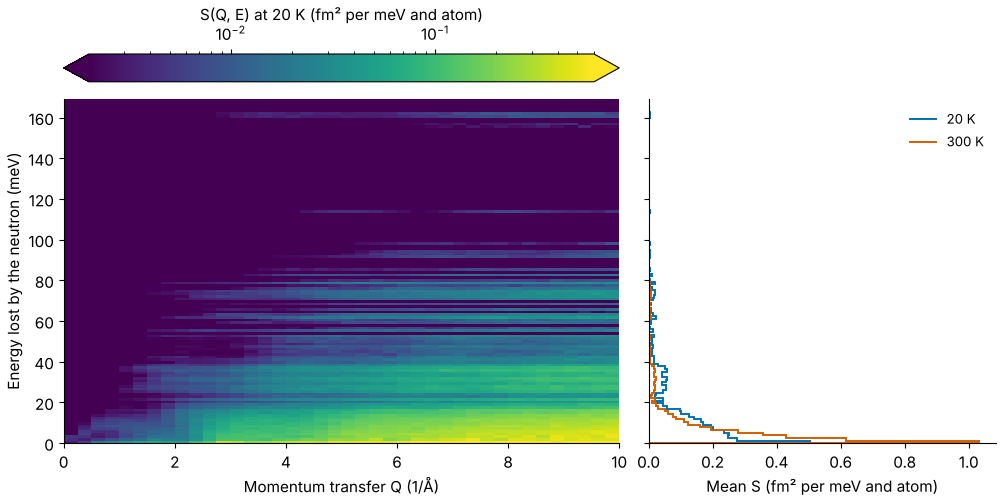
The coherent one-phonon scattering by a powder of S87 at 20 K (left, on a logarithmic scale), and its mean over Q from 2 to 10 1/Å at two temperatures (right). The speckle comes from sampling 100 vectors in each shell of Q.

These are the peaks of the mean spectrum at 20 K. A peak is a bin, 1.30 meV wide, that stands over three combined standard errors above the dip between it and any higher one. The search starts after the first bin that lies wholly above 0.1 THz, and at most the ten highest are listed. The spectrum is highest at 2.0 meV, with S = 0.2766 ±0.0062, but that bin doesn't pass this test, so the table omits it.

| Energy (meV) | THz | S (fm² per meV and atom) | Standard error of S over ten batches of directions |
| --- | --- | --- | --- |
| 21.5 | 5.19 | 0.0465 | ±0.0004 |
| 26.7 | 6.45 | 0.0552 | ±0.0007 |
| 31.9 | 7.71 | 0.0581 | ±0.0008 |
| 35.8 | 8.65 | 0.0576 | ±0.0006 |
| 47.5 | 11.48 | 0.0123 | ±0.0002 |
| 52.7 | 12.74 | 0.0175 | ±0.0003 |
| 55.3 | 13.37 | 0.0141 | ±0.0002 |
| 61.8 | 14.94 | 0.0241 | ±0.0004 |
| 74.8 | 18.09 | 0.0198 | ±0.0002 |
| 78.7 | 19.03 | 0.0193 | ±0.0002 |

### Limits

As a test, six supercells were drawn from the harmonic phonons' own distribution of displacements, with zero-point motion. This is the rms force that the harmonic constants miss in them, as a share of the whole, at the first of 100, 300 and 600 K where it passes 40%. The test's supercell is smaller than the phonons', and has harmonic constants of its own. A large share need not shift an element's mean frequency much.

| T (K) | All atoms of S87 | C | F | Na | Si | Mn | Se | Pt | Pb |
| --- | --- | --- | --- | --- | --- | --- | --- | --- | --- |
| 100 | 40% | 28% | 49% | 38% | 19% | 22% | 23% | 18% | 27% |
| 300 | 86% | 50% | 88% | 99% | 25% | 25% | 41% | 23% | 48% |

The bars cover the sampling alone. Incoherent scattering, absorption, scattering by several phonons and the modes' widths are left out, as is which Q and E an instrument can reach. With the force constants interpolated between the supercell's own wave vectors, S87 has imaginary modes down to 0.31i THz, which are left out of any sum that meets them. At q = (1/2, 0, 0) in the conventional cell's reciprocal axes, interpolation gives 0.31i THz, and a supercell that holds that wave vector gives 0.30i THz. So the potential has a weak instability there, and values that hang on the lowest modes are unsure. In S87 86% of the rms force at 300 K isn't harmonic, so its values at that temperature and above are rough. For F in S87 49% of the rms force isn't harmonic at 100 K, so that element's motion is rough from there. No separate long-range electric term is added to the phonons, so the splitting of longitudinal from transverse optical modes is missing at Γ and rough near it. The potential has no spins, and magnetic scattering is left out.

## Powder patterns and thermal motion of polymorph S87

DFT here is VASP in r²SCAN+rVV10.

The phonons here are calculated in the learned interatomic potential that was used for the structure search.

A powder pattern is how a laboratory would recognise the phase. The lines' places follow from the cell by Bragg's law, λ = 2d sin θ, and their strengths from the structure factor F = Σ f·exp(−2π² g·U·g)·exp(2πi g·r), summed over the atoms. Here g is the reciprocal vector of length 1/d, r an atom's place, U its tensor of mean square displacements, and f its scattering strength. For X-rays f starts at the atomic number and falls with sin θ/λ, and for neutrons it's a fixed length, which doesn't grow with the atomic number. Both come from standard tables for neutral, natural atoms. The wavelength is set to λ = 1.5406 Å (copper Kα₁) throughout.

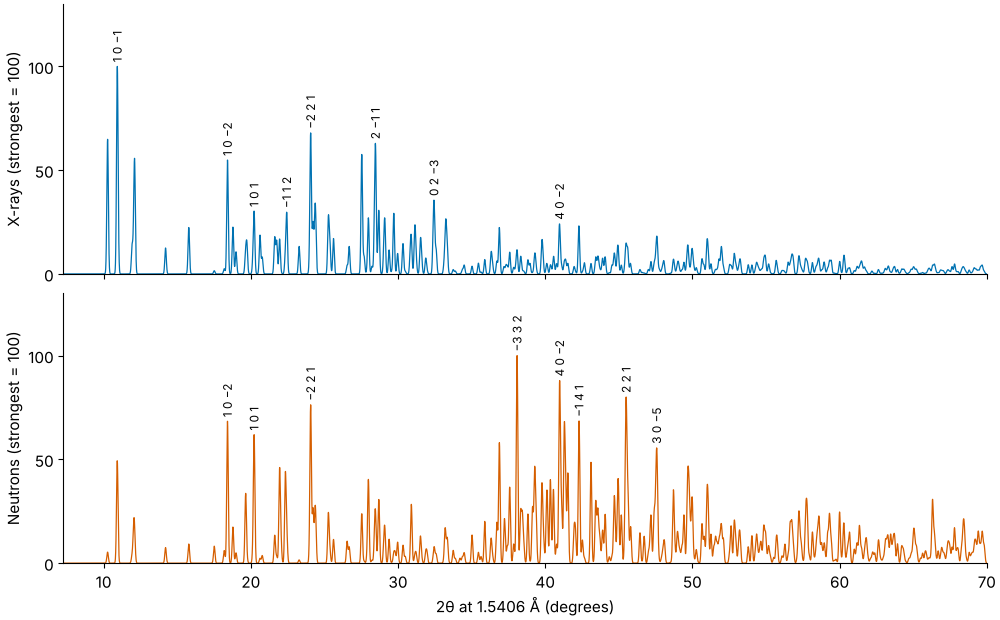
The calculated powder pattern of S87, for X-rays (top) and neutrons (bottom). Lines are given a full width of 0.12°, and some strong peaks are labelled, in the conventional cell of S87, by the reflection that adds the most at their top.

### Polymorph S87

DFT's static cell, in P1, has a = 9.251, b = 9.608 and c = 9.756 Å, with α = 99.3°, β = 118.1° and γ = 106.8°. No thermal expansion could be calculated for it, so that cell is used, and a warm sample's lines would shift.

#### Thermal motion

An atom of mass m has U = Σ E·e·e*/(m·ω²), averaged over the mesh's wave vectors and summed over the branches, where E is a mode's energy with its zero-point part and e the atom's part of its eigenvector. These come from the learned potential's harmonic phonons, on a mesh of 8×6×6. A finite mesh misses a little of the longest waves' motion. At 300 K the distinct sites have the following, in Å², with B = 8π²U for the mean.

| Element and Wyckoff letter | x | y | z | Least U | Middle | Greatest | Mean U | B |
| --- | --- | --- | --- | --- | --- | --- | --- | --- |
| C a | 0.2102 | 0.4524 | 0.3803 | 0.0265 | 0.0406 | 0.4239 | 0.1637 | 12.92 |
| F a | 0.9003 | 0.0624 | 0.0104 | 0.0162 | 0.0318 | 0.0598 | 0.0359 | 2.84 |
| F a | 0.8511 | 0.3398 | 0.4467 | 0.0254 | 0.0355 | 0.0586 | 0.0398 | 3.15 |
| F a | 0.4025 | 0.6292 | 0.9564 | 0.0166 | 0.0218 | 0.0548 | 0.0310 | 2.45 |
| F a | 0.5670 | 0.9089 | 0.3885 | 0.0152 | 0.0343 | 0.0633 | 0.0376 | 2.97 |
| F a | 0.2229 | 0.4439 | 0.5187 | 0.0375 | 0.0545 | 0.0855 | 0.0592 | 4.67 |
| F a | 0.2030 | 0.9221 | 0.2248 | 0.0205 | 0.0370 | 0.0642 | 0.0406 | 3.20 |
| F a | 0.7803 | 0.2354 | 0.6567 | 0.0162 | 0.0231 | 0.0368 | 0.0254 | 2.00 |
| F a | 0.4354 | 0.3256 | 0.0897 | 0.0223 | 0.0468 | 0.0838 | 0.0510 | 4.02 |
| F a | 0.5527 | 0.4098 | 0.7135 | 0.0198 | 0.0293 | 0.0374 | 0.0288 | 2.28 |
| F a | 0.9168 | 0.8331 | 0.4948 | 0.0177 | 0.0338 | 0.0517 | 0.0344 | 2.72 |
| F a | 0.3540 | 0.8377 | 0.7474 | 0.0189 | 0.0352 | 0.0843 | 0.0461 | 3.64 |
| F a | 0.8849 | 0.7761 | 0.8866 | 0.0174 | 0.0292 | 0.2368 | 0.0945 | 7.46 |
| F a | 0.5693 | 0.6615 | 0.6971 | 0.0190 | 0.0367 | 0.1509 | 0.0689 | 5.44 |
| F a | 0.1714 | 0.8395 | 0.4518 | 0.0160 | 0.0319 | 0.0637 | 0.0372 | 2.94 |
| F a | 0.7116 | 0.2362 | 0.9067 | 0.0187 | 0.0352 | 0.0933 | 0.0490 | 3.87 |
| F a | 0.7668 | 0.4673 | 0.2017 | 0.0256 | 0.0524 | 0.0843 | 0.0541 | 4.27 |
| F a | 0.6174 | 0.9569 | 0.6981 | 0.0175 | 0.0408 | 0.0528 | 0.0370 | 2.92 |
| F a | 0.0402 | 0.6259 | 0.5399 | 0.0221 | 0.0331 | 0.0726 | 0.0426 | 3.37 |
| F a | 0.2302 | 0.0457 | 0.6956 | 0.0203 | 0.0295 | 0.0527 | 0.0341 | 2.70 |
| F a | 0.7000 | 0.6296 | 0.9629 | 0.0167 | 0.0312 | 0.0885 | 0.0455 | 3.59 |
| F a | 0.0422 | 0.3666 | 0.2527 | 0.0479 | 0.0699 | 1.6088 | 0.5756 | 45.44 |
| F a | 0.3220 | 0.4048 | 0.3604 | 0.0299 | 0.0785 | 0.1391 | 0.0825 | 6.51 |
| F a | 0.7127 | 0.8817 | 0.1999 | 0.0186 | 0.0302 | 0.0427 | 0.0305 | 2.41 |
| F a | 0.5621 | 0.6331 | 0.2862 | 0.0230 | 0.0320 | 0.0580 | 0.0376 | 2.97 |
| F a | 0.3993 | 0.9074 | 0.0611 | 0.0204 | 0.0303 | 0.0582 | 0.0363 | 2.87 |
| F a | 0.2404 | 0.6539 | 0.1179 | 0.0225 | 0.0287 | 0.0603 | 0.0372 | 2.93 |
| F a | 0.9452 | 0.0426 | 0.7465 | 0.0181 | 0.0249 | 0.0410 | 0.0280 | 2.21 |
| F a | 0.4857 | 0.2068 | 0.3189 | 0.0267 | 0.0398 | 0.0543 | 0.0403 | 3.18 |
| F a | 0.0600 | 0.3367 | 0.9650 | 0.0213 | 0.0337 | 0.0456 | 0.0335 | 2.65 |
| F a | 0.6306 | 0.1975 | 0.1620 | 0.0275 | 0.0473 | 0.0711 | 0.0486 | 3.84 |
| F a | 0.2538 | 0.6002 | 0.3880 | 0.0262 | 0.0571 | 1.3422 | 0.4752 | 37.52 |
| F a | 0.1693 | 0.3263 | 0.7299 | 0.0179 | 0.0209 | 0.0441 | 0.0277 | 2.18 |
| F a | 0.8774 | 0.5291 | 0.9049 | 0.0225 | 0.0268 | 0.0749 | 0.0414 | 3.27 |
| F a | 0.0927 | 0.8187 | 0.7799 | 0.0154 | 0.0297 | 0.0682 | 0.0378 | 2.98 |
| F a | 0.7475 | 0.5569 | 0.6375 | 0.0211 | 0.0297 | 0.0576 | 0.0361 | 2.85 |
| F a | 0.1540 | 0.1384 | 0.4130 | 0.0239 | 0.0384 | 0.0542 | 0.0388 | 3.06 |
| Na a | 0.4657 | 0.4061 | 0.8971 | 0.0192 | 0.0338 | 0.0520 | 0.0350 | 2.76 |
| Na a | 0.7013 | 0.7782 | 0.5670 | 0.0221 | 0.0356 | 0.0474 | 0.0350 | 2.77 |
| Na a | 0.0241 | 0.6759 | 0.1808 | 0.0244 | 0.0515 | 0.0707 | 0.0489 | 3.86 |
| Na a | 0.6263 | 0.8535 | 0.9219 | 0.0247 | 0.0341 | 0.0429 | 0.0339 | 2.68 |
| Si a | 0.7178 | 0.5898 | 0.7962 | 0.0145 | 0.0174 | 0.0616 | 0.0312 | 2.46 |
| Mn a | 0.1378 | 0.8321 | 0.6201 | 0.0148 | 0.0199 | 0.0253 | 0.0200 | 1.58 |
| Se a | 0.6495 | 0.3618 | 0.2811 | 0.0177 | 0.0246 | 0.0437 | 0.0287 | 2.26 |
| Pt a | 0.4818 | 0.7692 | 0.1719 | 0.0120 | 0.0222 | 0.0273 | 0.0205 | 1.62 |
| Pt a | 0.8364 | 0.1491 | 0.8341 | 0.0144 | 0.0171 | 0.0256 | 0.0190 | 1.50 |
| Pb a | 0.4020 | 0.0884 | 0.5001 | 0.0208 | 0.0245 | 0.0536 | 0.0330 | 2.60 |
| Pb a | 0.9570 | 0.1057 | 0.4934 | 0.0176 | 0.0235 | 0.0255 | 0.0222 | 1.75 |
| Pb a | 0.1866 | 0.0237 | 0.0279 | 0.0197 | 0.0243 | 0.0333 | 0.0258 | 2.03 |
| Pb a | 0.0589 | 0.5038 | 0.7807 | 0.0168 | 0.0183 | 0.0281 | 0.0211 | 1.66 |

| T (K) | Mean U of C | Mean U of F | Mean U of Na | Mean U of Si | Mean U of Mn | Mean U of Se | Mean U of Pt | Mean U of Pb |
| --- | --- | --- | --- | --- | --- | --- | --- | --- |
| 0 | 0.0062 | 0.0058 | 0.0059 | 0.0025 | 0.0019 | 0.0023 | 0.0013 | 0.0017 |
| 100 | 0.0556 | 0.0246 | 0.0142 | 0.0111 | 0.0071 | 0.0099 | 0.0068 | 0.0087 |
| 200 | 0.1096 | 0.0468 | 0.0259 | 0.0211 | 0.0135 | 0.0192 | 0.0132 | 0.0171 |
| 300 | 0.1637 | 0.0694 | 0.0382 | 0.0312 | 0.0200 | 0.0287 | 0.0198 | 0.0255 |
| 400 | 0.2178 | 0.0922 | 0.0506 | 0.0413 | 0.0265 | 0.0381 | 0.0263 | 0.0340 |
| 600 | 0.3262 | 0.1379 | 0.0756 | 0.0617 | 0.0396 | 0.0571 | 0.0395 | 0.0509 |
| 900 | 0.4889 | 0.2065 | 0.1131 | 0.0924 | 0.0593 | 0.0856 | 0.0592 | 0.0763 |

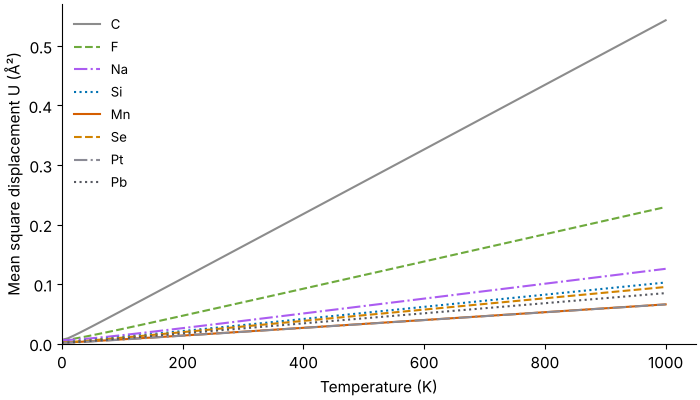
The harmonic mean square displacement along one direction in S87, averaged over directions and over each element's atoms. What remains at 0 K is zero-point motion.

#### The strongest X-ray line, worked through

For 1 0 −1, d = 8.0901 Å, so 2θ = 10.93° and sin θ/λ = 0.0618 per Å. Each element's sum is over its atoms in the calculated cell of 50, and holds their phases and thermal factors.

| Element | f (electrons) | Sum, real part | Imaginary part |
| --- | --- | --- | --- |
| C | 5.63 | 0.466 | −0.848 |
| F | 8.72 | 0.826 | −0.242 |
| Na | 10.39 | 0.022 | −1.447 |
| Si | 13.17 | 0.877 | −0.471 |
| Mn | 23.94 | −0.989 | −0.111 |
| Se | 32.93 | −0.670 | 0.728 |
| Pt | 76.39 | 0.631 | 0.937 |
| Pb | 80.17 | 0.205 | 1.462 |

Adding f times each sum gives |F| = 186.5 electrons. The line's strength is |F|² times the number of equivalent reflections, 2, times the Lorentz and polarisation factor (1 + cos²2θ)/(sin²θ·cos θ) = 217.6. Neutrons have the same form without the factor 1 + cos²2θ.

#### Lines

From 2θ = 3.1° to 70°, 527 distinct reflections reach 1% of the strongest for X-rays or for neutrons. These are the 150 strongest. Reflections that overlap are listed apart.

| h k l | d (Å) | 2θ (°) | Equivalents | X-ray F (electrons) | X-ray strength (strongest = 100) | Neutron F (fm) | Neutron strength (strongest = 100) |
| --- | --- | --- | --- | --- | --- | --- | --- |
| 0 1 0 | 8.6059 | 10.27 | 2 | 146.9 | 70.3 | 7.2 | 6.9 |
| 1 0 −1 | 8.0901 | 10.93 | 2 | 186.5 | 100.0 | 23.1 | 63.7 |
| 0 0 1 | 8.0565 | 10.97 | 2 | 65.5 | 12.2 | 2.6 | 0.8 |
| 1 0 0 | 7.4092 | 11.94 | 2 | 76.9 | 14.2 | 6.8 | 4.6 |
| 1 −1 0 | 7.3422 | 12.04 | 2 | 73.5 | 12.8 | 14.2 | 19.9 |
| 0 1 −1 | 7.3044 | 12.11 | 2 | 151.7 | 53.8 | 12.1 | 14.1 |
| −1 1 1 | 6.2282 | 14.21 | 2 | 89.6 | 13.6 | 11.7 | 9.7 |
| 1 1 −1 | 5.6092 | 15.79 | 2 | 133.4 | 24.2 | 14.4 | 12.0 |
| 1 0 −2 | 4.8138 | 18.42 | 2 | 244.8 | 59.5 | 45.7 | 88.9 |
| 1 1 0 | 4.7200 | 18.79 | 2 | 160.1 | 24.5 | 23.5 | 22.6 |
| 1 −2 0 | 4.6682 | 19.00 | 2 | 111.4 | 11.6 | 12.7 | 6.4 |
| 0 2 −1 | 4.5137 | 19.65 | 2 | 101.1 | 8.9 | 33.1 | 41.0 |
| 1 1 −2 | 4.4950 | 19.73 | 2 | 129.4 | 14.4 | 8.2 | 2.5 |
| 1 0 1 | 4.3867 | 20.23 | 2 | 192.7 | 30.4 | 47.0 | 78.4 |
| 0 2 0 | 4.3030 | 20.62 | 2 | 160.3 | 20.2 | 9.4 | 3.0 |
| 1 −2 1 | 4.1063 | 21.62 | 2 | 162.7 | 18.9 | 23.7 | 17.4 |
| 2 −1 0 | 4.0815 | 21.76 | 2 | 155.4 | 17.0 | 11.5 | 4.1 |
| 2 0 −2 | 4.0451 | 21.96 | 2 | 162.1 | 18.1 | 43.6 | 57.3 |
| 0 0 2 | 4.0282 | 22.05 | 2 | 30.5 | 0.6 | 20.6 | 12.7 |
| −1 2 1 | 3.9751 | 22.35 | 2 | 116.6 | 9.0 | 43.1 | 54.2 |
| −1 1 2 | 3.9584 | 22.44 | 2 | 215.3 | 30.6 | 24.4 | 17.2 |
| −2 1 2 | 3.8176 | 23.28 | 2 | 153.5 | 14.4 | 8.7 | 2.0 |
| −2 2 1 | 3.6948 | 24.07 | 2 | 353.5 | 71.2 | 61.9 | 96.9 |
| 2 −2 0 | 3.6711 | 24.22 | 2 | 214.4 | 25.8 | 36.4 | 33.1 |
| 0 2 −2 | 3.6522 | 24.35 | 2 | 198.3 | 21.9 | 28.2 | 19.7 |
| 1 2 −1 | 3.6444 | 24.40 | 2 | 190.6 | 20.1 | 29.5 | 21.4 |
| 2 1 −2 | 3.5219 | 25.27 | 2 | 234.1 | 28.2 | 36.5 | 30.6 |
| 2 1 −1 | 3.5081 | 25.37 | 2 | 176.9 | 16.0 | 18.7 | 7.9 |
| 1 2 −2 | 3.4745 | 25.62 | 2 | 192.4 | 18.5 | 25.8 | 14.9 |
| 1 1 1 | 3.3557 | 26.54 | 2 | 96.7 | 4.3 | 25.4 | 13.6 |
| 0 2 1 | 3.3380 | 26.68 | 2 | 176.5 | 14.3 | 22.0 | 10.0 |
| 0 1 2 | 3.2366 | 27.54 | 2 | 381.3 | 62.4 | 39.8 | 31.0 |
| 1 2 0 | 3.1853 | 27.99 | 2 | 263.3 | 28.7 | 52.0 | 51.1 |
| 2 0 −3 | 3.1394 | 28.41 | 2 | 245.8 | 24.3 | 27.0 | 13.4 |
| 2 −1 1 | 3.1318 | 28.48 | 2 | 370.1 | 54.7 | 30.3 | 16.8 |
| 1 −3 1 | 3.1086 | 28.69 | 2 | 229.9 | 20.8 | 21.4 | 8.3 |
| 1 −2 2 | 3.1078 | 28.70 | 2 | 156.8 | 9.7 | 39.8 | 28.6 |
| 0 3 −1 | 3.0653 | 29.11 | 2 | 248.6 | 23.6 | 31.5 | 17.5 |
| −3 1 1 | 3.0361 | 29.39 | 2 | 183.2 | 12.5 | 29.5 | 15.0 |
| 2 1 −3 | 3.0042 | 29.71 | 2 | 294.3 | 31.6 | 18.9 | 6.1 |
| 2 1 0 | 2.9787 | 29.97 | 2 | 172.8 | 10.7 | 28.1 | 13.1 |
| 2 −3 0 | 2.9440 | 30.34 | 2 | 208.6 | 15.2 | 21.8 | 7.7 |
| −3 2 1 | 2.8909 | 30.91 | 2 | 216.0 | 15.6 | 48.2 | 36.5 |
| 0 3 0 | 2.8686 | 31.15 | 2 | 246.6 | 20.0 | 12.4 | 2.4 |
| 3 0 −1 | 2.8362 | 31.52 | 2 | 210.2 | 14.2 | 32.0 | 15.5 |
| −3 2 2 | 2.7611 | 32.40 | 2 | 254.8 | 19.7 | 13.4 | 2.6 |
| 0 2 −3 | 2.7558 | 32.46 | 2 | 296.7 | 26.5 | 24.9 | 8.9 |
| −1 1 3 | 2.7454 | 32.59 | 2 | 202.5 | 12.3 | 19.8 | 5.6 |
| 1 −3 2 | 2.6963 | 33.20 | 2 | 131.9 | 5.0 | 30.5 | 12.8 |
| 2 2 −1 | 2.6926 | 33.25 | 2 | 209.5 | 12.6 | 13.1 | 2.4 |
| 0 0 3 | 2.6855 | 33.34 | 2 | 215.8 | 13.3 | 27.6 | 10.4 |
| 1 2 1 | 2.5595 | 35.03 | 2 | 125.7 | 4.0 | 37.6 | 17.6 |
| 3 1 −3 | 2.4999 | 35.89 | 2 | 176.1 | 7.5 | 46.9 | 26.2 |
| 3 1 −1 | 2.4459 | 36.71 | 2 | 154.7 | 5.5 | 38.8 | 17.2 |
| 0 3 −3 | 2.4348 | 36.89 | 2 | 289.3 | 19.1 | 81.6 | 75.3 |
| 2 1 −4 | 2.4127 | 37.24 | 2 | 38.1 | 0.3 | 46.5 | 24.1 |
| 2 1 1 | 2.3907 | 37.59 | 2 | 214.6 | 10.1 | 60.0 | 39.4 |
| 1 1 −4 | 2.3745 | 37.86 | 2 | 125.2 | 3.4 | 33.2 | 11.9 |
| 1 3 0 | 2.3620 | 38.07 | 2 | 148.9 | 4.7 | 54.9 | 32.3 |
| −3 3 2 | 2.3602 | 38.10 | 2 | 124.6 | 3.3 | 96.8 | 100.0 |
| 1 −4 0 | 2.3467 | 38.32 | 2 | 115.8 | 2.8 | 43.5 | 20.0 |
| 0 1 3 | 2.3398 | 38.44 | 2 | 73.9 | 1.1 | 51.8 | 28.2 |
| −1 3 2 | 2.3176 | 38.82 | 2 | 189.5 | 7.3 | 54.6 | 30.8 |
| 3 −2 1 | 2.2999 | 39.14 | 2 | 52.6 | 0.6 | 57.5 | 33.6 |
| 3 0 −4 | 2.2922 | 39.27 | 2 | 158.0 | 5.0 | 38.9 | 15.3 |
| 1 2 −4 | 2.2920 | 39.28 | 2 | 73.5 | 1.1 | 54.7 | 30.2 |
| 1 0 −4 | 2.2861 | 39.38 | 2 | 101.1 | 2.0 | 52.3 | 27.5 |
| 2 −4 1 | 2.2646 | 39.77 | 2 | 275.1 | 14.6 | 66.3 | 43.4 |
| −4 2 2 | 2.2607 | 39.84 | 2 | 196.7 | 7.4 | 40.3 | 16.0 |
| 2 2 −4 | 2.2475 | 40.09 | 2 | 134.4 | 3.4 | 49.1 | 23.5 |
| 1 −4 2 | 2.2441 | 40.15 | 2 | 98.9 | 1.8 | 50.9 | 25.2 |
| −2 1 4 | 2.2335 | 40.35 | 2 | 120.6 | 2.7 | 69.2 | 46.0 |
| 1 −3 3 | 2.2226 | 40.56 | 2 | 143.1 | 3.8 | 65.3 | 40.7 |
| 4 0 −2 | 2.2015 | 40.96 | 2 | 351.8 | 22.4 | 95.0 | 84.6 |
| 3 −3 1 | 2.1985 | 41.02 | 2 | 188.8 | 6.4 | 70.5 | 46.5 |
| 2 0 2 | 2.1934 | 41.12 | 2 | 107.0 | 2.1 | 48.5 | 21.9 |
| 3 2 −3 | 2.1846 | 41.29 | 2 | 177.7 | 5.6 | 89.4 | 73.8 |
| 2 3 −3 | 2.1796 | 41.39 | 2 | 192.3 | 6.5 | 61.6 | 34.9 |
| 1 0 3 | 2.1723 | 41.54 | 2 | 176.0 | 5.4 | 78.2 | 55.9 |
| 0 4 0 | 2.1515 | 41.96 | 2 | 146.1 | 3.7 | 46.9 | 19.8 |
| 3 1 0 | 2.1469 | 42.05 | 2 | 79.5 | 1.1 | 46.2 | 19.1 |
| 0 2 −4 | 2.1360 | 42.28 | 2 | 236.9 | 9.5 | 45.0 | 18.0 |
| −1 4 1 | 2.1354 | 42.29 | 2 | 221.1 | 8.2 | 61.4 | 33.3 |
| −4 2 3 | 2.1337 | 42.33 | 2 | 108.6 | 2.0 | 60.6 | 32.5 |
| 2 3 −1 | 2.1242 | 42.52 | 2 | 54.1 | 0.5 | 39.7 | 13.8 |
| −4 3 1 | 2.0966 | 43.11 | 2 | 183.8 | 5.5 | 85.9 | 63.2 |
| −4 3 2 | 2.0814 | 43.44 | 2 | 194.3 | 6.0 | 57.4 | 27.8 |
| −3 3 3 | 2.0761 | 43.56 | 2 | 180.4 | 5.1 | 52.6 | 23.2 |
| 4 0 −1 | 2.0695 | 43.70 | 2 | 112.7 | 2.0 | 42.4 | 15.0 |
| −2 3 3 | 2.0608 | 43.90 | 2 | 228.6 | 8.1 | 49.5 | 20.3 |
| 2 −4 2 | 2.0531 | 44.07 | 2 | 197.5 | 6.0 | 45.1 | 16.8 |
| 1 3 1 | 2.0266 | 44.68 | 2 | 211.5 | 6.7 | 63.3 | 32.2 |
| 0 3 2 | 2.0238 | 44.74 | 2 | 172.5 | 4.4 | 44.1 | 15.6 |
| 0 0 4 | 2.0141 | 44.97 | 2 | 171.1 | 4.3 | 56.7 | 25.6 |
| 1 4 −3 | 2.0058 | 45.17 | 2 | 178.3 | 4.6 | 61.9 | 30.2 |
| 2 3 −4 | 1.9954 | 45.42 | 2 | 152.0 | 3.3 | 48.3 | 18.2 |
| 3 −4 1 | 1.9931 | 45.47 | 2 | 152.2 | 3.3 | 46.5 | 16.9 |
| 2 2 1 | 1.9922 | 45.49 | 2 | 250.7 | 9.0 | 77.9 | 47.4 |
| 4 1 −2 | 1.9914 | 45.51 | 2 | 41.4 | 0.2 | 53.8 | 22.5 |
| 4 −1 0 | 1.9909 | 45.52 | 2 | 124.0 | 2.2 | 43.0 | 14.4 |
| −2 4 2 | 1.9876 | 45.61 | 2 | 275.4 | 10.8 | 43.3 | 14.5 |
| 1 −4 3 | 1.9870 | 45.62 | 2 | 90.9 | 1.2 | 51.7 | 20.7 |
| −2 2 4 | 1.9792 | 45.81 | 2 | 118.3 | 2.0 | 50.4 | 19.6 |
| 2 −2 3 | 1.9539 | 46.44 | 2 | 130.2 | 2.3 | 50.3 | 19.0 |
| −4 3 3 | 1.9426 | 46.72 | 2 | 60.9 | 0.5 | 47.5 | 16.8 |
| 3 −2 2 | 1.9246 | 47.19 | 2 | 144.7 | 2.8 | 43.2 | 13.7 |
| 4 1 −4 | 1.9246 | 47.19 | 2 | 167.1 | 3.7 | 44.4 | 14.4 |
| 0 4 1 | 1.9170 | 47.38 | 2 | 146.5 | 2.8 | 52.6 | 20.1 |
| 2 −3 3 | 1.9153 | 47.43 | 2 | 153.4 | 3.1 | 40.3 | 11.8 |
| 2 3 0 | 1.9125 | 47.50 | 2 | 163.5 | 3.5 | 50.0 | 18.1 |
| 3 0 −5 | 1.9106 | 47.55 | 2 | 259.2 | 8.7 | 71.3 | 36.7 |
| 2 0 −5 | 1.9083 | 47.61 | 2 | 252.8 | 8.2 | 63.4 | 29.0 |
| 1 −5 2 | 1.8680 | 48.71 | 2 | 201.1 | 5.0 | 70.6 | 34.6 |
| 4 1 −1 | 1.8586 | 48.97 | 2 | 127.3 | 2.0 | 44.3 | 13.5 |
| 3 3 −2 | 1.8426 | 49.42 | 2 | 226.0 | 6.1 | 66.5 | 29.9 |
| −5 1 3 | 1.8347 | 49.65 | 2 | 118.8 | 1.7 | 47.0 | 14.9 |
| 3 1 1 | 1.8332 | 49.69 | 2 | 268.0 | 8.4 | 61.3 | 25.2 |
| 1 −3 4 | 1.8315 | 49.74 | 2 | 133.6 | 2.1 | 56.8 | 21.6 |
| −3 1 5 | 1.8295 | 49.80 | 2 | 129.9 | 2.0 | 63.8 | 27.2 |
| 0 4 −4 | 1.8261 | 49.90 | 2 | 130.8 | 2.0 | 44.3 | 13.1 |
| 2 4 −3 | 1.8232 | 49.99 | 2 | 244.1 | 6.9 | 67.7 | 30.5 |
| −2 5 1 | 1.8010 | 50.64 | 2 | 202.4 | 4.6 | 42.7 | 11.8 |
| 2 −5 2 | 1.7901 | 50.98 | 2 | 247.6 | 6.8 | 52.2 | 17.5 |
| 3 −4 2 | 1.7894 | 51.00 | 2 | 202.2 | 4.5 | 42.6 | 11.7 |
| −2 1 5 | 1.7886 | 51.02 | 2 | 225.0 | 5.6 | 45.3 | 13.2 |
| 4 −3 1 | 1.7867 | 51.08 | 2 | 259.6 | 7.4 | 62.4 | 25.0 |
| −3 3 4 | 1.7808 | 51.26 | 2 | 215.2 | 5.0 | 51.2 | 16.7 |
| 5 0 −3 | 1.7708 | 51.57 | 2 | 128.3 | 1.8 | 49.1 | 15.2 |
| 4 1 −5 | 1.7539 | 52.11 | 2 | 97.0 | 1.0 | 47.4 | 13.9 |
| −5 3 1 | 1.7314 | 52.83 | 2 | 245.3 | 6.1 | 49.3 | 14.7 |
| 0 1 −5 | 1.6956 | 54.04 | 2 | 219.6 | 4.7 | 54.3 | 17.2 |
| 0 3 3 | 1.6863 | 54.36 | 2 | 234.7 | 5.3 | 52.6 | 16.0 |
| 4 1 0 | 1.6722 | 54.86 | 2 | 228.8 | 4.9 | 50.8 | 14.7 |
| 0 4 2 | 1.6690 | 54.97 | 2 | 223.5 | 4.6 | 52.3 | 15.6 |
| 2 −5 3 | 1.6331 | 56.29 | 2 | 78.7 | 0.5 | 45.8 | 11.5 |
| 2 −3 4 | 1.6082 | 57.24 | 2 | 251.6 | 5.4 | 59.8 | 19.1 |
| 3 0 −6 | 1.6046 | 57.38 | 2 | 169.9 | 2.4 | 47.1 | 11.8 |
| 5 1 −2 | 1.5960 | 57.72 | 2 | 166.9 | 2.3 | 59.0 | 18.3 |
| −5 4 3 | 1.5940 | 57.80 | 2 | 236.6 | 4.6 | 72.4 | 27.5 |
| 4 3 −4 | 1.5772 | 58.47 | 2 | 168.5 | 2.3 | 48.3 | 12.0 |
| 5 −1 0 | 1.5751 | 58.56 | 2 | 239.2 | 4.6 | 48.8 | 12.3 |
| 2 −1 4 | 1.5568 | 59.31 | 2 | 231.6 | 4.2 | 59.9 | 18.1 |
| 1 2 −6 | 1.5409 | 59.99 | 2 | 142.3 | 1.5 | 48.7 | 11.8 |
| −3 5 3 | 1.5249 | 60.68 | 2 | 198.1 | 2.9 | 59.5 | 17.3 |
| 2 5 −4 | 1.5101 | 61.34 | 2 | 154.3 | 1.7 | 65.7 | 20.7 |
| 5 −5 0 | 1.4684 | 63.28 | 2 | 168.8 | 1.9 | 52.0 | 12.4 |
| 4 −5 2 | 1.4550 | 63.93 | 2 | 186.5 | 2.3 | 51.8 | 12.1 |
| 1 4 −6 | 1.4322 | 65.07 | 2 | 169.4 | 1.8 | 52.6 | 12.2 |
| −5 2 6 | 1.4085 | 66.31 | 2 | 246.8 | 3.7 | 92.5 | 36.7 |
| −6 1 1 | 1.4061 | 66.44 | 2 | 230.9 | 3.3 | 56.1 | 13.5 |

### Limits

As a test, six supercells were drawn from the harmonic phonons' own distribution of displacements, with zero-point motion. This is the rms force that the harmonic constants miss in them, as a share of the whole, at the first of 100, 300 and 600 K where it passes 40%. The test's supercell is smaller than the phonons', and has harmonic constants of its own. A large share need not shift an element's mean frequency much.

| T (K) | All atoms of S87 | C | F | Na | Si | Mn | Se | Pt | Pb |
| --- | --- | --- | --- | --- | --- | --- | --- | --- | --- |
| 100 | 40% | 28% | 49% | 38% | 19% | 22% | 23% | 18% | 27% |
| 300 | 86% | 50% | 88% | 99% | 25% | 25% | 41% | 23% | 48% |

Texture, absorption, anomalous scattering and diffuse scattering are left out. No thermal expansion could be calculated for S87, so its cell is the static one, and a warm sample's lines would shift. The neutron pattern is the nuclei's alone, with no magnetic lines. With the force constants interpolated between the supercell's own wave vectors, S87 has imaginary modes down to 0.31i THz, which are left out of any sum that meets them. At q = (1/2, 0, 0) in the conventional cell's reciprocal axes, interpolation gives 0.31i THz, and a supercell that holds that wave vector gives 0.30i THz. So the potential has a weak instability there, and values that hang on the lowest modes are unsure. In S87 86% of the rms force at 300 K isn't harmonic, so its values at that temperature and above are rough. For F in S87 49% of the rms force isn't harmonic at 100 K, so that element's motion is rough from there. No separate long-range electric term is added to the phonons, so the splitting of longitudinal from transverse optical modes is missing at Γ and rough near it. Fluorescence from Mn would raise the background at this wavelength (copper Kα₁).

## Local structure and the atoms' vibrations of polymorph S87

The phonons here are calculated in the learned interatomic potential that was used for the structure search.

Total scattering and X-ray absorption fine structure see distances between atoms, blurred by vibration. Neighbours tend to move together, so the blur is less than their separate motions would give. For two atoms joined by the unit vector d, the mean square relative displacement is σ² = d·U₁·d + d·U₂·d − 2⟨(d·u₁)(d·u₂)⟩, where U is an atom's own mean square displacement and the last term is summed over all the phonons with their phases.

### Polymorph S87

The phonons are the learned potential's, from a supercell of 2900 atoms and a mesh of 8×6×6 wave vectors. Distances are those of its static structure, with no thermal expansion.

#### Near contacts

Each row is a set of contacts that symmetry makes equal, in the first shell of its two elements. Two elements are listed if their shortest distance is within 1.25 times the larger of their nearest-neighbour distances. A shell ends at the widest gap in their distances that begins within 1.35 times the shortest. σ² is in Å². The last column is the share of the two atoms' separate motion at 300 K that their moving together removes.

| Pair | Length (Å) | In the primitive cell | σ² at 20 K | σ² at 100 K | σ² at 200 K | σ² at 300 K | σ² at 450 K | σ² at 600 K | Correlation |
| --- | --- | --- | --- | --- | --- | --- | --- | --- | --- |
| C–F | 1.308 | 1 | 0.0019 | 0.0019 | 0.0019 | 0.0019 | 0.0020 | 0.0022 | 98% |
| C–F | 1.313 | 1 | 0.0019 | 0.0019 | 0.0019 | 0.0019 | 0.0020 | 0.0022 | 97% |
| C–F | 1.314 | 1 | 0.0019 | 0.0020 | 0.0020 | 0.0021 | 0.0023 | 0.0026 | 100% |
| C–F | 1.326 | 1 | 0.0020 | 0.0020 | 0.0020 | 0.0021 | 0.0022 | 0.0024 | 100% |
| Na–F | 2.231 | 1 | 0.0062 | 0.0070 | 0.0096 | 0.0129 | 0.0184 | 0.0240 | 75% |
| Na–F | 2.234 | 1 | 0.0059 | 0.0071 | 0.0103 | 0.0141 | 0.0202 | 0.0265 | 72% |
| Na–F | 2.252 | 1 | 0.0063 | 0.0073 | 0.0103 | 0.0140 | 0.0199 | 0.0261 | 76% |
| Na–F | 2.273 | 1 | 0.0071 | 0.0087 | 0.0128 | 0.0177 | 0.0256 | 0.0336 | 86% |
| Na–F | 2.289 | 1 | 0.0070 | 0.0086 | 0.0127 | 0.0177 | 0.0255 | 0.0335 | 72% |
| Na–F | 2.296 | 1 | 0.0067 | 0.0084 | 0.0123 | 0.0171 | 0.0246 | 0.0323 | 68% |
| Na–F | 2.302 | 1 | 0.0070 | 0.0087 | 0.0129 | 0.0179 | 0.0258 | 0.0339 | 67% |
| Na–F | 2.336 | 1 | 0.0071 | 0.0093 | 0.0143 | 0.0201 | 0.0291 | 0.0383 | 64% |
| Na–F | 2.343 | 1 | 0.0087 | 0.0141 | 0.0236 | 0.0339 | 0.0499 | 0.0660 | 73% |
| Na–F | 2.356 | 1 | 0.0079 | 0.0106 | 0.0166 | 0.0234 | 0.0340 | 0.0449 | 64% |
| Na–F | 2.369 | 1 | 0.0086 | 0.0121 | 0.0196 | 0.0280 | 0.0409 | 0.0540 | 68% |
| Na–F | 2.387 | 1 | 0.0094 | 0.0134 | 0.0219 | 0.0313 | 0.0458 | 0.0606 | 61% |
| Na–F | 2.396 | 1 | 0.0100 | 0.0169 | 0.0293 | 0.0426 | 0.0629 | 0.0833 | 43% |
| Na–F | 2.399 | 1 | 0.0097 | 0.0147 | 0.0248 | 0.0358 | 0.0526 | 0.0697 | 54% |
| Na–F | 2.406 | 1 | 0.0088 | 0.0122 | 0.0195 | 0.0277 | 0.0405 | 0.0535 | 52% |
| Na–F | 2.409 | 1 | 0.0094 | 0.0141 | 0.0233 | 0.0335 | 0.0492 | 0.0651 | 46% |
| Na–F | 2.411 | 1 | 0.0098 | 0.0151 | 0.0252 | 0.0362 | 0.0533 | 0.0706 | 58% |
| Na–F | 2.438 | 1 | 0.0093 | 0.0133 | 0.0217 | 0.0311 | 0.0456 | 0.0603 | 44% |
| Na–F | 2.496 | 1 | 0.0114 | 0.0208 | 0.0366 | 0.0534 | 0.0790 | 0.1049 | 12% |
| Na–F | 2.522 | 1 | 0.0122 | 0.0214 | 0.0378 | 0.0551 | 0.0816 | 0.1083 | 27% |
| Na–F | 2.525 | 1 | 0.0148 | 0.0363 | 0.0677 | 0.1000 | 0.1490 | 0.1982 | −9% |
| Na–F | 2.563 | 1 | 0.0135 | 0.0264 | 0.0476 | 0.0699 | 0.1038 | 0.1379 | 23% |
| Na–F | 2.599 | 1 | 0.0338 | 0.1283 | 0.2519 | 0.3764 | 0.5636 | 0.7509 | 23% |
| Na–F | 2.631 | 1 | 0.0154 | 0.0345 | 0.0640 | 0.0945 | 0.1407 | 0.1872 | 23% |
| Na–F | 2.746 | 1 | 0.0135 | 0.0261 | 0.0470 | 0.0690 | 0.1024 | 0.1360 | 16% |
| Si–F | 1.669 | 1 | 0.0021 | 0.0022 | 0.0023 | 0.0024 | 0.0029 | 0.0034 | 94% |
| Si–F | 1.670 | 1 | 0.0021 | 0.0021 | 0.0022 | 0.0023 | 0.0028 | 0.0033 | 97% |
| Si–F | 1.682 | 1 | 0.0022 | 0.0022 | 0.0023 | 0.0026 | 0.0031 | 0.0037 | 97% |
| Si–F | 1.685 | 1 | 0.0022 | 0.0023 | 0.0024 | 0.0026 | 0.0031 | 0.0037 | 95% |
| Si–F | 1.695 | 1 | 0.0023 | 0.0023 | 0.0024 | 0.0027 | 0.0032 | 0.0039 | 95% |
| Si–F | 1.711 | 1 | 0.0025 | 0.0025 | 0.0027 | 0.0030 | 0.0037 | 0.0046 | 93% |
| Mn–F | 1.764 | 1 | 0.0018 | 0.0018 | 0.0019 | 0.0020 | 0.0024 | 0.0029 | 96% |
| Mn–F | 1.769 | 1 | 0.0019 | 0.0019 | 0.0020 | 0.0022 | 0.0026 | 0.0032 | 95% |
| Mn–F | 1.802 | 1 | 0.0020 | 0.0021 | 0.0023 | 0.0025 | 0.0031 | 0.0039 | 92% |
| Mn–F | 1.818 | 1 | 0.0021 | 0.0022 | 0.0023 | 0.0026 | 0.0033 | 0.0040 | 92% |
| Mn–F | 1.828 | 1 | 0.0021 | 0.0022 | 0.0023 | 0.0026 | 0.0033 | 0.0040 | 94% |
| Mn–F | 1.846 | 1 | 0.0023 | 0.0024 | 0.0026 | 0.0030 | 0.0038 | 0.0047 | 94% |
| Se–F | 1.685 | 1 | 0.0015 | 0.0015 | 0.0016 | 0.0017 | 0.0020 | 0.0023 | 97% |
| Se–F | 1.743 | 1 | 0.0019 | 0.0022 | 0.0027 | 0.0032 | 0.0042 | 0.0053 | 95% |
| Se–F | 1.837 | 1 | 0.0023 | 0.0024 | 0.0028 | 0.0033 | 0.0043 | 0.0054 | 94% |
| Se–F | 1.865 | 1 | 0.0027 | 0.0030 | 0.0037 | 0.0046 | 0.0063 | 0.0080 | 93% |
| Se–F | 2.062 | 1 | 0.0048 | 0.0073 | 0.0117 | 0.0165 | 0.0241 | 0.0318 | 79% |
| Pt–F | 1.898 | 1 | 0.0015 | 0.0016 | 0.0016 | 0.0017 | 0.0021 | 0.0025 | 95% |
| Pt–F | 1.921 | 1 | 0.0016 | 0.0016 | 0.0017 | 0.0019 | 0.0023 | 0.0028 | 96% |
| Pt–F | 1.926 | 1 | 0.0016 | 0.0017 | 0.0017 | 0.0019 | 0.0023 | 0.0028 | 96% |
| Pt–F | 1.926 | 1 | 0.0016 | 0.0017 | 0.0017 | 0.0019 | 0.0023 | 0.0029 | 96% |
| Pt–F | 1.927 | 1 | 0.0017 | 0.0017 | 0.0018 | 0.0020 | 0.0024 | 0.0029 | 94% |
| Pt–F | 1.931 | 1 | 0.0017 | 0.0017 | 0.0017 | 0.0019 | 0.0024 | 0.0029 | 96% |
| Pt–F | 1.932 | 1 | 0.0017 | 0.0017 | 0.0018 | 0.0020 | 0.0024 | 0.0029 | 94% |
| Pt–F | 1.932 | 1 | 0.0017 | 0.0017 | 0.0018 | 0.0020 | 0.0024 | 0.0029 | 96% |
| Pt–F | 1.938 | 1 | 0.0017 | 0.0017 | 0.0018 | 0.0020 | 0.0025 | 0.0030 | 96% |
| Pt–F | 1.939 | 1 | 0.0017 | 0.0017 | 0.0018 | 0.0020 | 0.0025 | 0.0030 | 93% |
| Pt–F | 1.946 | 1 | 0.0017 | 0.0018 | 0.0018 | 0.0021 | 0.0025 | 0.0031 | 94% |
| Pt–F | 1.966 | 1 | 0.0018 | 0.0018 | 0.0019 | 0.0022 | 0.0027 | 0.0033 | 94% |
| Pb–F | 2.236 | 1 | 0.0029 | 0.0032 | 0.0040 | 0.0051 | 0.0071 | 0.0092 | 89% |
| Pb–F | 2.241 | 1 | 0.0031 | 0.0034 | 0.0043 | 0.0056 | 0.0078 | 0.0101 | 89% |
| Pb–F | 2.248 | 1 | 0.0031 | 0.0035 | 0.0045 | 0.0059 | 0.0083 | 0.0108 | 91% |
| Pb–F | 2.290 | 1 | 0.0035 | 0.0041 | 0.0057 | 0.0077 | 0.0109 | 0.0143 | 91% |
| Pb–F | 2.303 | 1 | 0.0034 | 0.0039 | 0.0053 | 0.0071 | 0.0101 | 0.0132 | 81% |
| Pb–F | 2.308 | 1 | 0.0036 | 0.0040 | 0.0054 | 0.0072 | 0.0102 | 0.0133 | 82% |

Where a shell is narrow, a measurement sees its thermal σ² and the static variance of its lengths added together. By kind, and split at any gap of over 0.2 Å, these are:

| Pair | Contacts in the primitive cell | Mean length (Å) | Static variance (Å²) | Thermal σ² at 20 K (Å²) | At 300 K | Range of lengths (Å) | Range of σ² at 300 K |
| --- | --- | --- | --- | --- | --- | --- | --- |
| C–F | 4 | 1.315 | 0.0000 | 0.0019 | 0.0020 | 1.308 to 1.326 | 0.0019 to 0.0021 |
| Na–F | 25 | 2.408 | 0.0166 | 0.0104 | 0.0509 | 2.231 to 2.746 | 0.0129 to 0.3764 |
| Si–F | 6 | 1.685 | 0.0002 | 0.0022 | 0.0026 | 1.669 to 1.711 | 0.0023 to 0.0030 |
| Mn–F | 6 | 1.804 | 0.0009 | 0.0020 | 0.0025 | 1.764 to 1.846 | 0.0020 to 0.0030 |
| Se–F | 5 | 1.838 | 0.0167 | 0.0027 | 0.0059 | 1.685 to 2.062 | 0.0017 to 0.0165 |
| Pt–F | 12 | 1.932 | 0.0002 | 0.0017 | 0.0020 | 1.898 to 1.966 | 0.0017 to 0.0022 |
| Pb–F | 6 | 2.271 | 0.0009 | 0.0033 | 0.0065 | 2.236 to 2.308 | 0.0051 to 0.0077 |

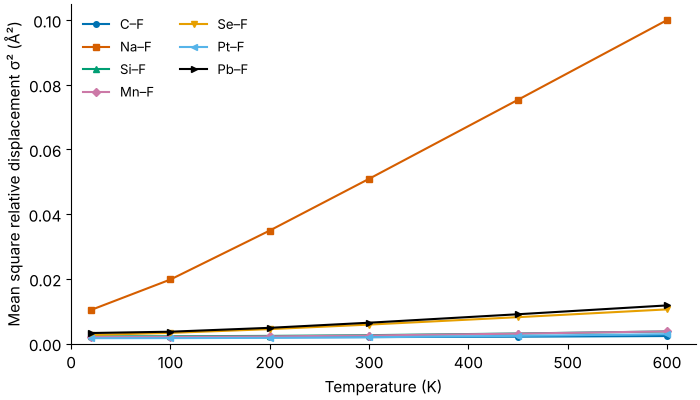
The mean σ² of each kind of near contact in S87. A stiff bond has a small value that rises slowly.

#### Pair distribution

Every pair within 13.5 Å adds a Gaussian of variance σ² at its distance. With ρᵢⱼ(r) the pairs of two elements per Å and per atom, each counted from both of its atoms, ρ the atoms per Å³ and w an element's weight, G(r) = Σ wᵢ·wⱼ·ρᵢⱼ(r)/(⟨w⟩²·r) − 4πr·ρ. Here ρ = 1/14.027. For X-rays w is taken as the atomic number, and for neutrons it is the natural element's scattering length in pymatgen's table. That length is negative for Mn, whose pairs with the other elements give negative peaks. At 300 K, in 1/Å²:

| r (Å) | X-rays | neutrons |
| --- | --- | --- |
| 1.20 | −1.06 | −1.01 |
| 1.30 | −1.00 | 0.00 |
| 1.40 | −1.22 | −1.04 |
| 1.50 | −1.34 | −1.32 |
| 1.60 | −1.28 | −1.14 |
| 1.70 | −0.70 | −0.42 |
| 1.80 | −0.62 | −1.58 |
| 1.90 | 2.17 | 1.31 |
| 2.00 | −0.25 | −0.42 |
| 2.10 | −1.40 | −0.85 |
| 2.20 | −0.64 | −0.13 |
| 2.30 | −0.16 | 0.52 |
| 2.40 | −0.20 | 1.13 |
| 2.50 | −0.17 | 1.16 |
| 2.60 | −0.10 | 1.52 |
| 2.70 | −0.28 | 1.56 |
| 2.80 | −0.69 | 1.05 |
| 2.90 | −1.16 | 0.24 |
| 3.00 | −1.51 | −0.39 |
| 3.10 | −1.71 | −0.72 |
| 3.20 | −1.77 | −0.89 |
| 3.30 | −1.62 | −0.86 |
| 3.40 | −1.06 | −0.79 |
| 3.50 | 0.17 | −0.77 |
| 3.60 | 1.66 | −0.40 |
| 3.70 | 2.14 | −0.37 |
| 3.80 | 1.96 | −0.25 |
| 3.90 | 2.07 | −0.15 |
| 4.00 | 2.14 | −0.33 |
| 4.10 | 1.65 | −0.26 |
| 4.20 | 0.63 | −0.24 |
| 4.30 | −0.11 | −0.18 |
| 4.40 | −0.29 | 0.02 |
| 4.50 | −0.23 | 0.26 |
| 4.60 | −0.05 | 0.48 |
| 4.70 | 0.17 | 0.68 |
| 4.80 | 0.29 | 0.86 |
| 4.90 | 0.24 | 0.95 |
| 5.00 | 0.13 | 0.94 |
| 5.10 | 0.03 | 0.84 |
| 5.20 | −0.17 | 0.62 |
| 5.30 | −0.51 | 0.27 |
| 5.40 | −0.79 | −0.09 |
| 5.50 | −0.87 | −0.31 |
| 5.60 | −0.80 | −0.36 |
| 5.70 | −0.75 | −0.33 |
| 5.80 | −0.77 | −0.33 |
| 5.90 | −0.78 | −0.33 |
| 6.00 | −0.72 | −0.30 |
| 6.10 | −0.65 | −0.26 |
| 6.20 | −0.58 | −0.24 |
| 6.30 | −0.48 | −0.25 |
| 6.40 | −0.35 | −0.28 |
| 6.50 | −0.28 | −0.30 |
| 6.60 | −0.23 | −0.29 |
| 6.70 | −0.05 | −0.20 |
| 6.80 | 0.36 | −0.04 |
| 6.90 | 0.80 | 0.16 |
| 7.00 | 1.04 | 0.31 |
| 7.10 | 0.99 | 0.37 |
| 7.20 | 0.68 | 0.33 |
| 7.30 | 0.26 | 0.20 |
| 7.40 | −0.01 | 0.13 |
| 7.50 | 0.00 | 0.16 |
| 7.60 | 0.10 | 0.25 |
| 7.70 | 0.02 | 0.25 |
| 7.80 | −0.27 | 0.13 |
| 7.90 | −0.59 | −0.06 |
| 8.00 | −0.82 | −0.23 |

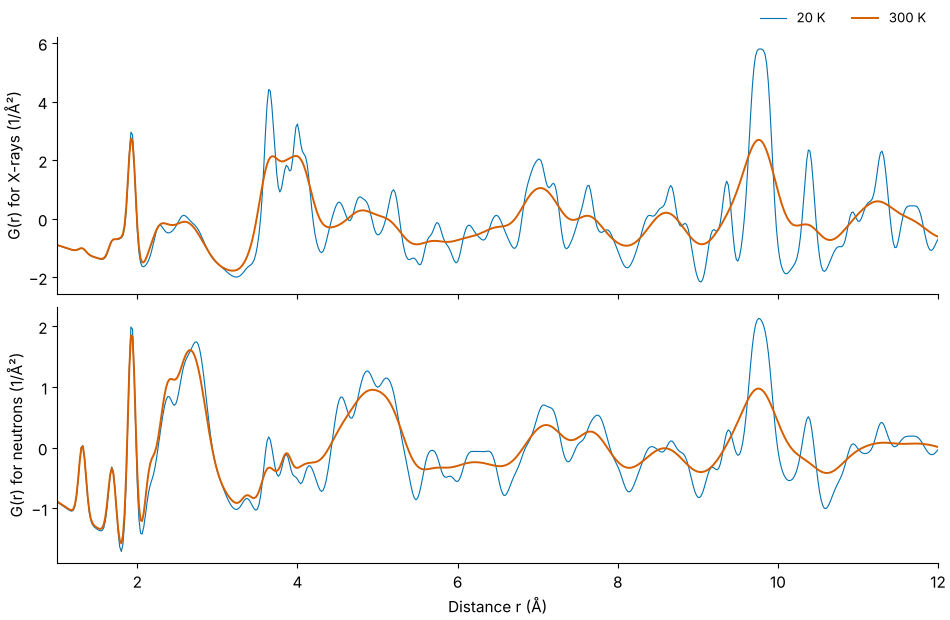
The reduced pair distribution function of S87 at 20 and 300 K, weighted for X-rays and for neutrons. The peaks' widths come from harmonic vibration alone, with no instrument's blur.

#### Kinetic energies and isotopes

An atom's kinetic energy K is half of its share of every mode's energy, and its mean force constant is its mass times its mean square angular frequency. K exceeds the classical 3kT/2 by an amount that, when hot, goes as the force constant over the mass, so among one element's sites the stiffest draws the heavy isotopes most. Modes too soft to count elsewhere are given their classical energy here. For a nominal isotope one unit heavier than the element's mean mass m, whether or not it has one, ln β = (K/kT − 3/2)/(m + 1), to first order in the mass. For the first site below at 300 K that is (104.672/25.852 − 1.5)/(12.01 + 1) = 195.90×10⁻³. Between two phases at equilibrium the difference of their 1000 ln β is the vibrational part of the fractionation, per thousand. In the heaviest elements the nucleus's size matters more.

| Element | Atoms | Nearest neighbour (Å) | K at 20 K (meV) | K at 300 K | K at 600 K | Force constant (N/m) | 1000 ln β at 300 K | At 600 K |
| --- | --- | --- | --- | --- | --- | --- | --- | --- |
| C | 1 | 1.308 | 99.339 | 104.672 | 120.704 | 942 | 195.90 | 64.14 |
| F | 1 | 1.932 | 29.935 | 48.138 | 82.569 | 155 | 18.10 | 4.85 |
| F | 1 | 1.865 | 24.879 | 45.416 | 81.039 | 107 | 12.84 | 3.37 |
| F | 1 | 1.946 | 29.943 | 47.983 | 82.465 | 151 | 17.80 | 4.75 |
| F | 1 | 1.927 | 29.107 | 48.005 | 82.515 | 153 | 17.85 | 4.80 |
| F | 1 | 1.308 | 38.779 | 56.382 | 87.909 | 337 | 34.05 | 10.01 |
| F | 1 | 2.236 | 24.400 | 44.514 | 80.518 | 90 | 11.09 | 2.87 |
| F | 1 | 1.939 | 29.857 | 48.101 | 82.547 | 154 | 18.03 | 4.83 |
| F | 1 | 1.837 | 27.037 | 46.674 | 81.727 | 128 | 15.27 | 4.03 |
| F | 1 | 1.669 | 32.935 | 49.980 | 83.622 | 188 | 21.67 | 5.87 |
| F | 1 | 1.828 | 28.929 | 47.398 | 82.132 | 141 | 16.67 | 4.43 |
| F | 1 | 1.764 | 28.942 | 48.405 | 82.790 | 163 | 18.62 | 5.06 |
| F | 1 | 1.711 | 30.853 | 48.876 | 82.965 | 167 | 19.53 | 5.23 |
| F | 1 | 1.670 | 34.025 | 50.771 | 84.071 | 203 | 23.20 | 6.30 |
| F | 1 | 1.818 | 29.406 | 47.675 | 82.290 | 146 | 17.21 | 4.58 |
| F | 1 | 1.898 | 29.181 | 48.582 | 82.886 | 166 | 18.96 | 5.15 |
| F | 1 | 1.743 | 28.722 | 48.186 | 82.639 | 158 | 18.20 | 4.92 |
| F | 1 | 1.926 | 30.294 | 48.512 | 82.792 | 162 | 18.83 | 5.06 |
| F | 1 | 1.769 | 29.449 | 48.368 | 82.745 | 161 | 18.55 | 5.02 |
| F | 1 | 1.846 | 27.718 | 46.672 | 81.720 | 128 | 15.27 | 4.03 |
| F | 1 | 1.695 | 32.701 | 49.859 | 83.530 | 185 | 21.43 | 5.78 |
| F | 1 | 1.314 | 36.714 | 55.815 | 87.567 | 325 | 32.95 | 9.68 |
| F | 1 | 1.313 | 37.138 | 55.733 | 87.510 | 323 | 32.79 | 9.63 |
| F | 1 | 1.938 | 29.502 | 47.881 | 82.422 | 150 | 17.61 | 4.71 |
| F | 1 | 1.921 | 29.676 | 48.293 | 82.678 | 159 | 18.40 | 4.95 |
| F | 1 | 1.931 | 30.536 | 48.512 | 82.784 | 162 | 18.83 | 5.06 |
| F | 1 | 1.926 | 30.086 | 48.438 | 82.755 | 161 | 18.69 | 5.03 |
| F | 1 | 1.966 | 29.218 | 47.563 | 82.227 | 144 | 16.99 | 4.52 |
| F | 1 | 2.062 | 20.284 | 42.984 | 79.727 | 66 | 8.13 | 2.10 |
| F | 1 | 1.932 | 29.989 | 48.230 | 82.624 | 157 | 18.28 | 4.90 |
| F | 1 | 1.685 | 35.369 | 52.172 | 84.933 | 231 | 25.91 | 7.13 |
| F | 1 | 1.326 | 37.011 | 55.473 | 87.279 | 314 | 32.29 | 9.40 |
| F | 1 | 2.231 | 23.065 | 43.749 | 80.109 | 78 | 9.61 | 2.47 |
| F | 1 | 1.682 | 34.271 | 50.548 | 83.909 | 197 | 22.77 | 6.14 |
| F | 1 | 1.802 | 30.060 | 48.108 | 82.540 | 154 | 18.05 | 4.82 |
| F | 1 | 1.685 | 32.285 | 49.552 | 83.363 | 180 | 20.84 | 5.62 |
| F | 1 | 2.241 | 22.025 | 43.649 | 80.069 | 77 | 9.42 | 2.43 |
| Na | 1 | 2.231 | 16.193 | 41.388 | 78.885 | 49 | 4.21 | 1.07 |
| Na | 1 | 2.356 | 14.126 | 40.693 | 78.527 | 36 | 3.09 | 0.78 |
| Na | 1 | 2.273 | 13.589 | 40.627 | 78.495 | 34 | 2.98 | 0.76 |
| Na | 1 | 2.234 | 14.475 | 40.730 | 78.545 | 36 | 3.15 | 0.80 |
| Si | 1 | 1.669 | 53.993 | 64.213 | 91.977 | 675 | 33.83 | 9.59 |
| Mn | 1 | 1.764 | 36.708 | 52.822 | 85.250 | 694 | 9.71 | 2.66 |
| Se | 1 | 1.685 | 24.755 | 46.698 | 81.837 | 552 | 3.83 | 1.04 |
| Pt | 1 | 1.921 | 18.246 | 44.182 | 80.465 | 925 | 1.07 | 0.29 |
| Pt | 1 | 1.898 | 18.180 | 44.197 | 80.478 | 930 | 1.07 | 0.29 |
| Pb | 1 | 2.248 | 7.253 | 39.460 | 77.903 | 115 | 0.13 | 0.03 |
| Pb | 1 | 2.241 | 7.453 | 39.478 | 77.912 | 118 | 0.13 | 0.03 |
| Pb | 1 | 2.236 | 7.348 | 39.451 | 77.898 | 113 | 0.13 | 0.03 |
| Pb | 1 | 2.308 | 6.982 | 39.349 | 77.846 | 96 | 0.11 | 0.03 |

### Limits

As a test, six supercells were drawn from the harmonic phonons' own distribution of displacements, with zero-point motion. This is the rms force that the harmonic constants miss in them, as a share of the whole, at the first of 100, 300 and 600 K where it passes 40%. The test's supercell is smaller than the phonons', and has harmonic constants of its own. A large share need not shift an element's mean frequency much.

| T (K) | All atoms of S87 | C | F | Na | Si | Mn | Se | Pt | Pb |
| --- | --- | --- | --- | --- | --- | --- | --- | --- | --- |
| 100 | 40% | 28% | 49% | 38% | 19% | 22% | 23% | 18% | 27% |
| 300 | 86% | 50% | 88% | 99% | 25% | 25% | 41% | 23% | 48% |

The motion is harmonic, so the peaks are symmetric. These values have no error bar of their own. With the force constants interpolated between the supercell's own wave vectors, S87 has imaginary modes down to 0.31i THz, which are left out of any sum that meets them. At q = (1/2, 0, 0) in the conventional cell's reciprocal axes, interpolation gives 0.31i THz, and a supercell that holds that wave vector gives 0.30i THz. So the potential has a weak instability there, and values that hang on the lowest modes are unsure. The potential has no spins, so magnetic order, its heat capacity and its coupling to the lattice are left out. In S87 86% of the rms force at 300 K isn't harmonic, so its values at that temperature and above are rough. For F in S87 49% of the rms force isn't harmonic at 100 K, so that element's motion is rough from there. No separate long-range electric term is added to the phonons, so the splitting of longitudinal from transverse optical modes is missing at Γ and rough near it. The Na–F shell has no clear end, as the next distance after 2.746 Å is 2.863 Å.

## Optical properties of Na4MnSiPt2Pb4CSeF36 in polymorph S87

It is one ordered structure, in space group P1.

#### Set-up

The cell has 50 atoms, and these vectors in Å, which fix the axes x, y and z and all fractional coordinates: a₁ = (9.2508, 0.0328, -0.0143); a₂ = (-2.8160, 9.1860, -0.0105); a₃ = (-4.5657, -3.0373, 8.0684). The ground state is that of r²SCAN+rVV10 in VASP, at 600 eV on a 3×2×2 mesh, with 409 valence electrons. A Hubbard U − J of 2.5 eV on the d shell of Mn is added, as calculated in VASP for this composition, chosen within the range tried to match HSE06's moment, and the structure is kept as it was relaxed, without a U and with the relaxation's own spins. The spins are parallel, as in the relaxation, which need not be the lowest order.

```
       N       E                     dE             d eps       ncg     rms          rms(c)
DAV:   1     0.116344749366E+05    0.11634E+05   -0.18480E+05  8504   0.250E+03
DAV:   2     0.251830707071E+04   -0.91162E+04   -0.85894E+04 10080   0.122E+03
DAV:   3    -0.224702626893E+03   -0.27430E+04   -0.25441E+04 12420   0.687E+02
DAV:   4    -0.754495056950E+03   -0.52979E+03   -0.50982E+03 15552   0.340E+02
DAV:   5    -0.796806855652E+03   -0.42312E+02   -0.40631E+02 15704   0.103E+02
DAV:   6    -0.800550139459E+03   -0.37433E+01   -0.36142E+01 14880   0.257E+01    0.875E+01
DAV:   7    -0.616730822973E+03    0.18382E+03   -0.90748E+01 14000   0.584E+01    0.594E+01
DAV:   8    -0.607388177004E+03    0.93426E+01   -0.54322E+01 15072   0.472E+01    0.457E+01
DAV:   9    -0.608216769314E+03   -0.82859E+00   -0.66568E+00 14832   0.165E+01    0.446E+01
DAV:  10    -0.609591065525E+03   -0.13743E+01   -0.37593E+00 15184   0.154E+01    0.206E+01
DAV:  11    -0.608203236928E+03    0.13878E+01   -0.41122E+00 14592   0.246E+01    0.543E+00
DAV:  12    -0.608219077805E+03   -0.15841E-01   -0.91213E-01 14888   0.470E+00    0.258E+00
DAV:  13    -0.608206794585E+03    0.12283E-01   -0.12556E-01 15144   0.258E+00    0.109E+00
DAV:  14    -0.608207762685E+03   -0.96810E-03   -0.23938E-02 15120   0.767E-01    0.961E-01
DAV:  15    -0.608208436370E+03   -0.67368E-03   -0.25661E-03 14728   0.391E-01    0.674E-01
DAV:  16    -0.608208330694E+03    0.10568E-03   -0.36021E-03 14256   0.438E-01    0.318E-01
DAV:  17    -0.608208321027E+03    0.96672E-05   -0.15468E-03 14968   0.220E-01    0.160E-01
DAV:  18    -0.608208172912E+03    0.14811E-03   -0.36730E-04 12904   0.131E-01    0.128E-01
DAV:  19    -0.608208118023E+03    0.54890E-04   -0.22497E-04 13240   0.872E-02    0.606E-02
DAV:  20    -0.608208120821E+03   -0.27986E-05   -0.75615E-05  9224   0.574E-02
   1 F= -.60820812E+03 E0= -.60820812E+03  d E =-.186466E-51  mag=     3.0000
```

Its density was then held while many empty bands were found on other meshes. ε₂ is the sum of the squared dipoles of all the vertical transitions at each energy, broadened by Gaussians of 0.1 eV, since tetrahedra need too much memory in so large a cell. This treats electrons and holes as independent, so it has no excitons, no local fields and no transitions that need a phonon. These are the optical run's main settings.

```
ENCUT = 600
NBANDS = 404
ISMEAR = 0
SIGMA = 0.1
ISPIN = 2
LDAU = True
LDAUL = -1 -1 -1 -1 2 -1 -1 -1
LDAUU = 0.0 0.0 0.0 0.0 2.5 0.0 0.0 0.0
METAGGA = R2SCAN
LUSE_VDW = True
BPARAM = 11.95
CPARAM = 0.0093
ICHARG = 11
LOPTICS = True
OMEGAMAX = 120
NEDOS = 12001
CSHIFT = 1e-06
```

#### Convergence

On the 2×1×1 mesh VASP's real part begins with the static tensor:

```
  frequency dependent      REAL DIELECTRIC FUNCTION (independent particle, no local field effects) density-density
     E(ev)        X           Y           Z
    0.000000    2.674897    2.683608    2.645908
```

On the 3×2×2 mesh VASP's real part begins with the static tensor:

```
  frequency dependent      REAL DIELECTRIC FUNCTION (independent particle, no local field effects) density-density
     E(ev)        X           Y           Z
    0.000000    2.676137    2.688091    2.649179
```

| Mesh | Distinct points | Bands | Complete to (eV) | Least direct gap (eV) | ε₁(0) along x | Along y | Along z | Mean |
| --- | --- | --- | --- | --- | --- | --- | --- | --- |
| 2×1×1 | 2 | 416 | 28.06 | 2.534 | 2.675 | 2.683 | 2.646 | 2.668 |
| 3×2×2 | 8 | 416 | 28.09 | 2.535 | 2.676 | 2.688 | 2.649 | 2.671 |

A run is complete up to its top band's lowest level, measured from the valence top. VASP rounds the number of bands up to suit its processors, so two meshes can have unlike numbers. The finer mesh is the one used from here on. As a check, the static limit was also summed directly from the dipoles at the mesh's points, as ε = 1 + (8π e²/V) Σ w r²/ΔE, where r² is the squared dipole as a mean over x, y and z, with e² = 14.400 eV Å, V = 685.37 Å³ and w each point's weight with its spins. That gives 2.671, against 2.671 from VASP. Up to 26 eV, where both runs are complete, this sum is 2.574 on the coarser mesh and 2.577 on the finer. The table shows how this sum and the oscillator strengths build up with the transitions' energy.

| Up to (eV) | ε₁(0) so far | Electrons' worth of strength |
| --- | --- | --- |
| 3 | 1.003 | 0.01 |
| 4 | 1.023 | 0.14 |
| 5 | 1.065 | 0.57 |
| 6 | 1.174 | 2.28 |
| 7 | 1.455 | 8.24 |
| 8 | 1.752 | 16.40 |
| 9 | 1.901 | 21.74 |
| 10 | 1.999 | 26.08 |
| 12 | 2.091 | 31.61 |
| 14 | 2.175 | 38.70 |
| 16 | 2.259 | 48.01 |
| 18 | 2.342 | 59.93 |
| 20 | 2.417 | 73.41 |
| 22 | 2.494 | 90.31 |
| 24 | 2.543 | 103.24 |
| 26 | 2.577 | 113.77 |
| 28 | 2.604 | 123.44 |
| 30 | 2.623 | 131.52 |
| all | 2.671 | 167.35 |

A complete set of bands would give about the cell's 409 electrons, so 242 are missing, all in transitions above 28.09 eV. One electron's strength at the energy ΔE adds (4π e² ħ²/mV)/ΔE² = 2.01 eV²/ΔE² to the static permittivity. So the permittivity here is too low, by at most 242 × 2.01/28.09² = 0.62, and by less as far as those transitions lie higher.

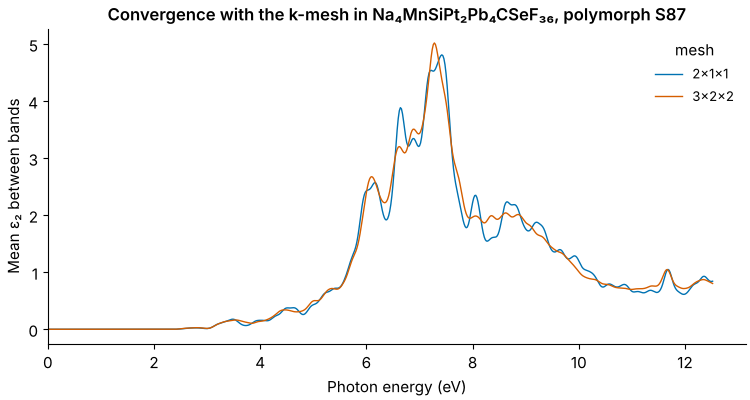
The mean ε₂ of transitions between bands on each k-mesh, as calculated, with no shift and no further smoothing.

#### The gap

The band edges were sought on the finer mesh and in a further run at the held density, at Γ and at the points where the band edges lay without a U. These are VASP's levels in eV round the gap, where the edges and the least direct gap lie.

```
 spin component 1
 k-point     2 :       0.3333    0.3333    0.0000
  band No.  band energies     occupation
    205      -0.1196      1.00000
    206      -0.0842      1.00000
    207       2.4472      0.00000
    208       2.6523      0.00000
 spin component 1
 k-point     3 :       0.0000    0.3333    0.0000
  band No.  band energies     occupation
    205      -0.1117      1.00000
    206      -0.1002      1.00000
    207       2.4469      0.00000
    208       2.6481      0.00000
```

So r²SCAN+rVV10+U has the valence top at (0.333, 0.333, 0), spin 1 and the conduction bottom at (0, 0.333, 0), spin 1, and its gap is 2.4469 − (-0.0842) = 2.531 eV. The least direct gap is 2.531 eV, at (0.333, 0.333, 0), spin 1.

A semilocal functional tends to make gaps too narrow, so the levels were calculated again in the hybrid HSE06, with no U. A gap needs fewer k-points than a spectrum does. It was run at 500 eV on a 2×1×2 mesh, with the points where the band edges lay without a U added at no weight where the mesh lacks them. r²SCAN+U was run first with the same settings and no rVV10, to give the starting orbitals and a gap to compare with.

```
 spin component 1
 k-point     1 :       0.0000    0.0000    0.0000
  band No.  band energies     occupation
    205      -0.1110      1.00000
    206      -0.0998      1.00000
    207       2.4512      0.00000
    208       2.6511      0.00000
 k-point     2 :       0.5000    0.0000    0.0000
  band No.  band energies     occupation
    205      -0.1209      1.00000
    206      -0.0804      1.00000
    207       2.4511      0.00000
    208       2.6576      0.00000
 k-point     3 :       0.0000    0.0000    0.5000
  band No.  band energies     occupation
    205      -0.1056      1.00000
    206      -0.0945      1.00000
    207       2.4522      0.00000
    208       2.6541      0.00000
 k-point     4 :       0.5000    0.0000    0.5000
  band No.  band energies     occupation
    205      -0.1589      1.00000
    206      -0.0935      1.00000
    207       2.4511      0.00000
    208       2.6534      0.00000
 k-point     5 :       0.3333    0.3333    0.0000
  band No.  band energies     occupation
    205      -0.1139      1.00000
    206      -0.0781      1.00000
    207       2.4506      0.00000
    208       2.6556      0.00000
 k-point     6 :       0.0000    0.3333    0.0000
  band No.  band energies     occupation
    205      -0.1063      1.00000
    206      -0.0937      1.00000
    207       2.4503      0.00000
    208       2.6516      0.00000
 spin component 2
 k-point     1 :       0.0000    0.0000    0.0000
  band No.  band energies     occupation
    202      -0.1119      1.00000
    203      -0.1024      1.00000
    204       3.0641      0.00000
    205       3.1527      0.00000
 k-point     2 :       0.5000    0.0000    0.0000
  band No.  band energies     occupation
    202      -0.1235      1.00000
    203      -0.0808      1.00000
    204       3.0751      0.00000
    205       3.1590      0.00000
 k-point     3 :       0.0000    0.0000    0.5000
  band No.  band energies     occupation
    202      -0.1097      1.00000
    203      -0.0939      1.00000
    204       3.0679      0.00000
    205       3.1644      0.00000
 k-point     4 :       0.5000    0.0000    0.5000
  band No.  band energies     occupation
    202      -0.1611      1.00000
    203      -0.0934      1.00000
    204       3.0613      0.00000
    205       3.1743      0.00000
 k-point     5 :       0.3333    0.3333    0.0000
  band No.  band energies     occupation
    202      -0.1176      1.00000
    203      -0.0793      1.00000
    204       3.0695      0.00000
    205       3.1473      0.00000
 k-point     6 :       0.0000    0.3333    0.0000
  band No.  band energies     occupation
    202      -0.1103      1.00000
    203      -0.0948      1.00000
    204       3.0586      0.00000
    205       3.1375      0.00000
```

Its gap is 2.4503 − (-0.0781) = 2.528 eV, and its least direct gap among these few points 2.529 eV. The hybrid then took these settings and cycles.

```
ENCUT = 500
NBANDS = 216
ISPIN = 2
GGA = PE
LHFCALC = True
HFSCREEN = 0.20787
PRECFOCK = Fast
```

```
       N       E                     dE             d eps       ncg     rms          rms(c)
DAV:   1    -0.302642788223E+03   -0.30264E+03   -0.13417E+01  9240   0.280E+01    0.548E+00
DAV:   2    -0.302579311610E+03    0.63477E-01   -0.75260E-01  9872   0.655E+00    0.309E+00
DAV:   3    -0.302486120498E+03    0.93191E-01   -0.17888E-01  8912   0.334E+00    0.219E+00
DAV:   4    -0.302453025287E+03    0.33095E-01   -0.57463E-02  7864   0.164E+00    0.167E+00
DAV:   5    -0.302440256039E+03    0.12769E-01   -0.18754E-02  4896   0.105E+00    0.121E+00
DAV:   6    -0.302435509191E+03    0.47468E-02   -0.10245E-02  4984   0.652E-01    0.955E-01
DAV:   7    -0.302433757940E+03    0.17513E-02   -0.52740E-03  4960   0.458E-01    0.718E-01
DAV:   8    -0.302432965319E+03    0.79262E-03   -0.12730E-03  3344   0.321E-01    0.540E-01
DAV:   9    -0.302432585013E+03    0.38031E-03   -0.68712E-04  2952   0.266E-01
   1 F= -.30243259E+03 E0= -.30243259E+03  d E =-.462877E-81  mag=     3.0000
```

These are its levels at every point that was run.

```
 spin component 1
 k-point     1 :       0.0000    0.0000    0.0000
  band No.  band energies     occupation
    205      -1.2607      1.00000
    206      -1.0240      1.00000
    207       2.8626      0.00000
    208       3.0769      0.00000
 k-point     2 :       0.5000    0.0000    0.0000
  band No.  band energies     occupation
    205      -1.2270      1.00000
    206      -1.0086      1.00000
    207       2.8617      0.00000
    208       3.0846      0.00000
 k-point     3 :       0.0000    0.0000    0.5000
  band No.  band energies     occupation
    205      -1.1897      1.00000
    206      -1.0002      1.00000
    207       2.8652      0.00000
    208       3.0804      0.00000
 k-point     4 :       0.5000    0.0000    0.5000
  band No.  band energies     occupation
    205      -1.2257      1.00000
    206      -1.0708      1.00000
    207       2.8644      0.00000
    208       3.0797      0.00000
 k-point     5 :       0.3333    0.3333    0.0000
  band No.  band energies     occupation
    205      -1.2253      1.00000
    206      -1.0059      1.00000
    207       2.8596      0.00000
    208       3.0794      0.00000
 k-point     6 :       0.0000    0.3333    0.0000
  band No.  band energies     occupation
    205      -1.2369      1.00000
    206      -1.0138      1.00000
    207       2.8595      0.00000
    208       3.0746      0.00000
 spin component 2
 k-point     1 :       0.0000    0.0000    0.0000
  band No.  band energies     occupation
    202      -1.2585      1.00000
    203      -1.0352      1.00000
    204       3.4278      0.00000
    205       3.4876      0.00000
 k-point     2 :       0.5000    0.0000    0.0000
  band No.  band energies     occupation
    202      -1.2378      1.00000
    203      -1.0199      1.00000
    204       3.4309      0.00000
    205       3.4887      0.00000
 k-point     3 :       0.0000    0.0000    0.5000
  band No.  band energies     occupation
    202      -1.1941      1.00000
    203      -1.0087      1.00000
    204       3.4243      0.00000
    205       3.4886      0.00000
 k-point     4 :       0.5000    0.0000    0.5000
  band No.  band energies     occupation
    202      -1.2567      1.00000
    203      -1.0800      1.00000
    204       3.4253      0.00000
    205       3.4897      0.00000
 k-point     5 :       0.3333    0.3333    0.0000
  band No.  band energies     occupation
    202      -1.2336      1.00000
    203      -1.0190      1.00000
    204       3.4262      0.00000
    205       3.4865      0.00000
 k-point     6 :       0.0000    0.3333    0.0000
  band No.  band energies     occupation
    202      -1.2439      1.00000
    203      -1.0281      1.00000
    204       3.4276      0.00000
    205       3.4833      0.00000
```

The valence top lies at (0, 0, 0.5) in spin 1 and the conduction bottom at (0, 0.333, 0) in spin 1, so the gap is 2.8595 − (-1.0002) = 3.860 eV. Among these points the least direct gap is 3.865 eV, at (0, 0, 0.5). At the same settings the hybrid thus changes the gap by +1.331 eV. Those settings, with no rVV10, a lower cutoff and fewer points, take the gap from r²SCAN+rVV10+U's 2.531 to 2.528 eV, which no error bar here covers. Against the gap of the spectrum's own bands, HSE06's lies 3.8597 − 2.5311 = 1.3286 eV higher. Moving all their empty levels up by that puts their least direct gap at 2.531 + 1.329 = 3.86 eV.

These are the gaps within each spin, from the levels of those two runs.

| Spin | r²SCAN+U (eV) | HSE06 (eV) | Change |
| --- | --- | --- | --- |
| 1 | 2.528 | 3.860 | +1.332 |
| 2 | 3.138 | 4.432 | +1.294 |

For an error bar both were run again on a 1×1×1 mesh. First r²SCAN+U, then HSE06:

```
 spin component 1
 k-point     2 :       0.3333    0.3333    0.0000
  band No.  band energies     occupation
    205      -0.1140      1.00000
    206      -0.0784      1.00000
    207       2.4549      0.00000
    208       2.6638      0.00000
 spin component 1
 k-point     3 :       0.0000    0.3333    0.0000
  band No.  band energies     occupation
    205      -0.1060      1.00000
    206      -0.0942      1.00000
    207       2.4546      0.00000
    208       2.6598      0.00000
```

```
 spin component 1
 k-point     2 :       0.3333    0.3333    0.0000
  band No.  band energies     occupation
    205      -1.2229      1.00000
    206      -1.0028      1.00000
    207       2.8674      0.00000
    208       3.0875      0.00000
```

Here the gaps are 2.4546 − (-0.0784) = 2.533 eV and 2.8674 − (-1.0028) = 3.870 eV, so the hybrid's change is +1.337 eV. HSE06's gaps on the two meshes differ by |3.8597 − 3.8702| = 0.0105 eV.

Heavy atoms' orbitals make up part of the band edges, so r²SCAN+U was also run with spinors and spin–orbit coupling, self-consistently on a 2×2×2 mesh with the points where the band edges lay without a U added, and with the spins along z. These are the edges without the coupling, and then with it, where each level holds one electron.

```
 spin component 1
 k-point     9 :       0.3333    0.3333    0.0000
  band No.  band energies     occupation
    205      -0.1140      1.00000
    206      -0.0782      1.00000
    207       2.4503      0.00000
    208       2.6552      0.00000
 spin component 1
 k-point     3 :       0.0000    0.5000    0.0000
  band No.  band energies     occupation
    205      -0.1055      1.00000
    206      -0.0907      1.00000
    207       2.4499      0.00000
    208       2.6513      0.00000
```

```
 k-point     9 :       0.3333    0.3333    0.0000
  band No.  band energies     occupation
    406       0.0485      1.00000
    407       0.0715      1.00000
    408       0.1493      1.00000
    409       0.1801      1.00000
    410       2.4293      0.00000
    411       2.6425      0.00000
    412       3.0794      0.00000
    413       3.0843      0.00000
 k-point     3 :       0.0000    0.5000    0.0000
  band No.  band energies     occupation
    406       0.0551      1.00000
    407       0.0559      1.00000
    408       0.1646      1.00000
    409       0.1672      1.00000
    410       2.4292      0.00000
    411       2.6377      0.00000
    412       3.0667      0.00000
    413       3.0755      0.00000
```

The gap goes from 2.4499 − (-0.0782) = 2.528 eV to 2.4292 − 0.1801 = 2.249 eV, a change of -0.279 eV. Added to HSE06's gap, that gives 3.58 eV. The spectrum below leaves the coupling out.

#### Which transitions are allowed

A transition's oscillator strength along an axis is f = ΔE |r|² / (ħ²/2m), with r the dipole between its two states, read from VASP's file WAVEDER. It is added up over degenerate levels, for one spin. ħ²/2m is 3.810 eV Å². Here and below, physical constants are CODATA's. V1 is the highest filled band and C1 the lowest empty one. Here a transition counts as allowed if f reaches 0.05 along some axis, as forbidden if it stays under 0.001, and as weak in between. These are the lowest at the points of the further run, among those from at most the 11 highest filled bands to at most the 7 lowest empty ones, with r²SCAN+rVV10+U's own energies.

At (0.333, 0.5, 0):

| ΔE (eV) | Spin | From | To | r² along x, y, z (Å²) | f along x | f along y | f along z | Kind |
| --- | --- | --- | --- | --- | --- | --- | --- | --- |
| 2.535 | 1 | V1 (Pt d 52% and F p 44%) | C1 (Mn d 67% and F p 30%) | 0.0006, 0.0015, 0.0001 | 0.0004 | 0.0010 | 0.0001 | weak |
| 2.572 | 1 | V2 (Pt d 48% and F p 44%) | C1 (Mn d 67% and F p 30%) | 0.0011, 0.0076, 0.0011 | 0.0007 | 0.0051 | 0.0007 | weak |
| 2.652 | 1 | V3 (Pt d 55% and F p 42%) | C1 (Mn d 67% and F p 30%) | 0.0002, 0.0006, 0.0004 | 0.0002 | 0.0004 | 0.0003 | forbidden |
| 2.701 | 1 | V4 (Pt d 51% and F p 42%) | C1 (Mn d 67% and F p 30%) | 0.0003, 0.0010, 0.0001 | 0.0002 | 0.0007 | 0.0001 | forbidden |
| 2.739 | 1 | V1 (Pt d 52% and F p 44%) | C2 (Mn d 66% and F p 31%) | 0.0018, 0.0014, 0.0003 | 0.0013 | 0.0010 | 0.0002 | weak |
| 2.777 | 1 | V2 (Pt d 48% and F p 44%) | C2 (Mn d 66% and F p 31%) | 0.0002, 0.0016, 0.0001 | 0.0001 | 0.0012 | 0.0001 | weak |
| 2.782 | 1 | V5 (Pt d 57% and F p 40%) | C1 (Mn d 67% and F p 30%) | 0.0004, 0.0005, 0.0004 | 0.0003 | 0.0003 | 0.0003 | forbidden |
| 2.835 | 1 | V6 (Pt d 57% and F p 40%) | C1 (Mn d 67% and F p 30%) | 0.0011, 0.0005, 0.0010 | 0.0008 | 0.0004 | 0.0007 | forbidden |
| 2.857 | 1 | V3 (Pt d 55% and F p 42%) | C2 (Mn d 66% and F p 31%) | 0.0030, 0.0026, 0.0033 | 0.0022 | 0.0020 | 0.0025 | weak |
| 2.905 | 1 | V4 (Pt d 51% and F p 42%) | C2 (Mn d 66% and F p 31%) | 0.0002, 0.0035, 0.0001 | 0.0002 | 0.0027 | 0.0001 | weak |
| 2.987 | 1 | V5 (Pt d 57% and F p 40%) | C2 (Mn d 66% and F p 31%) | 0.0007, 0.0012, 0.0011 | 0.0006 | 0.0009 | 0.0009 | forbidden |
| 3.040 | 1 | V6 (Pt d 57% and F p 40%) | C2 (Mn d 66% and F p 31%) | 0.0025, 0.0002, 0.0011 | 0.0020 | 0.0002 | 0.0008 | weak |

At (0.333, 0.333, 0):

| ΔE (eV) | Spin | From | To | r² along x, y, z (Å²) | f along x | f along y | f along z | Kind |
| --- | --- | --- | --- | --- | --- | --- | --- | --- |
| 2.531 | 1 | V1 (Pt d 51% and F p 45%) | C1 (Mn d 67% and F p 30%) | 0.0009, 0.0015, 0.0001 | 0.0006 | 0.0010 | 0.0001 | weak |
| 2.567 | 1 | V2 (Pt d 48% and F p 44%) | C1 (Mn d 67% and F p 30%) | 0.0007, 0.0041, 0.0016 | 0.0005 | 0.0027 | 0.0011 | weak |
| 2.653 | 1 | V3 (Pt d 55% and F p 42%) | C1 (Mn d 67% and F p 30%) | 0.0007, 0.0011, 0.0003 | 0.0005 | 0.0008 | 0.0002 | forbidden |
| 2.694 | 1 | V4 (Pt d 51% and F p 43%) | C1 (Mn d 67% and F p 30%) | 0.0004, 0.0002, 0.0006 | 0.0003 | 0.0001 | 0.0004 | forbidden |
| 2.736 | 1 | V1 (Pt d 51% and F p 45%) | C2 (Mn d 66% and F p 31%) | 0.0011, 0.0017, 0.0008 | 0.0008 | 0.0012 | 0.0006 | weak |
| 2.772 | 1 | V2 (Pt d 48% and F p 44%) | C2 (Mn d 66% and F p 31%) | 0.0007, 0.0014, 0.0001 | 0.0005 | 0.0010 | 0.0001 | forbidden |
| 2.792 | 1 | V5 (Pt d 59% and F p 39%) | C1 (Mn d 67% and F p 30%) | 0.0008, 0.0004, 0.0002 | 0.0006 | 0.0003 | 0.0001 | forbidden |
| 2.844 | 1 | V6 (Pt d 57% and F p 39%) | C1 (Mn d 67% and F p 30%) | 0.0006, 0.0006, 0.0007 | 0.0004 | 0.0004 | 0.0006 | forbidden |
| 2.858 | 1 | V3 (Pt d 55% and F p 42%) | C2 (Mn d 66% and F p 31%) | 0.0022, 0.0016, 0.0031 | 0.0017 | 0.0012 | 0.0023 | weak |
| 2.899 | 1 | V4 (Pt d 51% and F p 43%) | C2 (Mn d 66% and F p 31%) | 0.0015, 0.0024, 0.0003 | 0.0011 | 0.0018 | 0.0002 | weak |
| 2.997 | 1 | V5 (Pt d 59% and F p 39%) | C2 (Mn d 66% and F p 31%) | 0.0008, 0.0007, 0.0010 | 0.0006 | 0.0005 | 0.0008 | forbidden |
| 3.049 | 1 | V6 (Pt d 57% and F p 39%) | C2 (Mn d 66% and F p 31%) | 0.0022, 0.0011, 0.0016 | 0.0018 | 0.0009 | 0.0013 | weak |

At (0, 0.333, 0):

| ΔE (eV) | Spin | From | To | r² along x, y, z (Å²) | f along x | f along y | f along z | Kind |
| --- | --- | --- | --- | --- | --- | --- | --- | --- |
| 2.547 | 1 | V1 (Pt d 55% and F p 43%) | C1 (Mn d 67% and F p 30%) | 0.0001, 0.0007, 0.0002 | 0.0001 | 0.0004 | 0.0001 | forbidden |
| 2.559 | 1 | V2 (F p 45% and Pt d 44%) | C1 (Mn d 67% and F p 30%) | 0.0001, 0.0086, 0.0001 | 0.0001 | 0.0058 | 0.0001 | weak |
| 2.647 | 1 | V3 (Pt d 56% and F p 42%) | C1 (Mn d 67% and F p 30%) | 0.0022, 0.0019, 0.0041 | 0.0015 | 0.0013 | 0.0028 | weak |
| 2.714 | 1 | V4 (Pt d 52% and F p 42%) | C1 (Mn d 67% and F p 30%) | 0.0005, 0.0020, 0.0006 | 0.0003 | 0.0014 | 0.0004 | weak |
| 2.748 | 1 | V1 (Pt d 55% and F p 43%) | C2 (Mn d 66% and F p 31%) | 0.0024, 0.0006, 0.0003 | 0.0017 | 0.0004 | 0.0002 | weak |
| 2.760 | 1 | V2 (F p 45% and Pt d 44%) | C2 (Mn d 66% and F p 31%) | 0.0013, 0.0033, 0.0001 | 0.0010 | 0.0024 | 0.0001 | weak |
| 2.785 | 1 | V5 (Pt d 57% and F p 40%) | C1 (Mn d 67% and F p 30%) | 0.0004, 0.0002, 0.0004 | 0.0003 | 0.0002 | 0.0003 | forbidden |
| 2.823 | 1 | V6 (Pt d 56% and F p 40%) | C1 (Mn d 67% and F p 30%) | 0.0008, 0.0002, 0.0001 | 0.0006 | 0.0002 | 0.0001 | forbidden |
| 2.848 | 1 | V3 (Pt d 56% and F p 42%) | C2 (Mn d 66% and F p 31%) | 0.0067, 0.0003, 0.0037 | 0.0050 | 0.0002 | 0.0028 | weak |
| 2.916 | 1 | V4 (Pt d 52% and F p 42%) | C2 (Mn d 66% and F p 31%) | 0.0000, 0.0048, 0.0008 | 0.0000 | 0.0037 | 0.0006 | weak |
| 2.986 | 1 | V5 (Pt d 57% and F p 40%) | C2 (Mn d 66% and F p 31%) | 0.0000, 0.0002, 0.0003 | 0.0000 | 0.0001 | 0.0002 | forbidden |
| 3.024 | 1 | V6 (Pt d 56% and F p 40%) | C2 (Mn d 66% and F p 31%) | 0.0004, 0.0000, 0.0000 | 0.0003 | 0.0000 | 0.0000 | forbidden |

At Γ:

| ΔE (eV) | Spin | From | To | r² along x, y, z (Å²) | f along x | f along y | f along z | Kind |
| --- | --- | --- | --- | --- | --- | --- | --- | --- |
| 2.554 | 1 | V1 (Pt d 53% and F p 44%) | C1 (Mn d 67% and F p 30%) | 0.0002, 0.0003, 0.0001 | 0.0001 | 0.0002 | 0.0001 | forbidden |
| 2.565 | 1 | V2 (Pt d 46% and F p 45%) | C1 (Mn d 67% and F p 30%) | 0.0001, 0.0044, 0.0001 | 0.0001 | 0.0029 | 0.0001 | weak |
| 2.654 | 1 | V3 (Pt d 57% and F p 41%) | C1 (Mn d 67% and F p 30%) | 0.0016, 0.0008, 0.0050 | 0.0011 | 0.0006 | 0.0034 | weak |
| 2.705 | 1 | V4 (Pt d 53% and F p 41%) | C1 (Mn d 67% and F p 30%) | 0.0012, 0.0009, 0.0000 | 0.0008 | 0.0007 | 0.0000 | forbidden |
| 2.754 | 1 | V1 (Pt d 53% and F p 44%) | C2 (Mn d 66% and F p 31%) | 0.0026, 0.0014, 0.0001 | 0.0019 | 0.0010 | 0.0000 | weak |
| 2.764 | 1 | V2 (Pt d 46% and F p 45%) | C2 (Mn d 66% and F p 31%) | 0.0029, 0.0024, 0.0002 | 0.0021 | 0.0017 | 0.0001 | weak |
| 2.765 | 1 | V5 (Pt d 56% and F p 41%) | C1 (Mn d 67% and F p 30%) | 0.0000, 0.0011, 0.0008 | 0.0000 | 0.0008 | 0.0006 | forbidden |
| 2.842 | 1 | V6 (Pt d 58% and F p 39%) | C1 (Mn d 67% and F p 30%) | 0.0000, 0.0002, 0.0001 | 0.0000 | 0.0002 | 0.0001 | forbidden |
| 2.854 | 1 | V3 (Pt d 57% and F p 41%) | C2 (Mn d 66% and F p 31%) | 0.0059, 0.0000, 0.0041 | 0.0044 | 0.0000 | 0.0031 | weak |
| 2.905 | 1 | V4 (Pt d 53% and F p 41%) | C2 (Mn d 66% and F p 31%) | 0.0001, 0.0002, 0.0015 | 0.0000 | 0.0002 | 0.0012 | weak |
| 2.965 | 1 | V5 (Pt d 56% and F p 41%) | C2 (Mn d 66% and F p 31%) | 0.0000, 0.0003, 0.0009 | 0.0000 | 0.0002 | 0.0007 | forbidden |
| 3.042 | 1 | V6 (Pt d 58% and F p 39%) | C2 (Mn d 66% and F p 31%) | 0.0009, 0.0003, 0.0001 | 0.0007 | 0.0003 | 0.0001 | forbidden |

The lowest transition, at (0.333, 0.333, 0), goes from Pt d 51% and F p 45% to Mn d 67% and F p 30%. It is weak, with f = 0.001 along y. None of the transitions listed is allowed.

#### The spectrum

These are rows of VASP's imaginary part, every 0.1 eV and then every 0.5, on the 3×2×2 mesh, from just under the gap, before any shift.

```
  frequency dependent IMAGINARY DIELECTRIC FUNCTION (independent particle, no local field effects) density-density
     E(ev)      X         Y         Z
    2.300000    0.000010    0.000025    0.000016
    2.400000    0.000573    0.001435    0.000868
    2.500000    0.005841    0.012442    0.007785
    2.600000    0.014720    0.021049    0.018665
    2.700000    0.021539    0.024269    0.024199
    2.800000    0.031627    0.026614    0.024968
    2.900000    0.025517    0.019844    0.021077
    3.000000    0.015245    0.014906    0.013291
    3.100000    0.034728    0.032828    0.052396
    3.200000    0.069766    0.078113    0.121467
    3.300000    0.114659    0.142062    0.118947
    3.400000    0.137073    0.181187    0.121015
    3.500000    0.118567    0.236728    0.125232
    3.600000    0.097895    0.198653    0.169074
    3.700000    0.084986    0.113551    0.183530
    3.800000    0.085607    0.105980    0.144427
    3.900000    0.125005    0.133025    0.099275
    4.000000    0.141351    0.147344    0.120815
    4.100000    0.150392    0.173535    0.145973
    4.200000    0.209348    0.244193    0.151180
    4.300000    0.297431    0.340976    0.172697
    4.400000    0.363780    0.414044    0.216291
    4.500000    0.297474    0.444501    0.264650
    4.600000    0.215159    0.478779    0.247282
    4.700000    0.206788    0.482239    0.234425
    4.800000    0.265264    0.485206    0.224587
    4.900000    0.364001    0.564091    0.284652
    5.000000    0.451113    0.626240    0.419711
    5.100000    0.385383    0.662066    0.458893
    5.200000    0.460739    0.853418    0.502936
    5.300000    0.577803    0.876310    0.650787
    5.400000    0.603577    0.794644    0.734249
    5.500000    0.636057    0.808671    0.731327
    5.600000    0.796190    0.964599    0.835342
    5.700000    1.106666    1.191819    1.100224
    5.800000    1.516969    1.345647    1.239854
    5.900000    1.943993    1.846962    1.581306
    6.000000    2.366418    2.695190    2.157626
    6.100000    2.662263    3.166251    2.192605
    6.200000    2.551488    2.958234    1.930413
    6.300000    2.430226    2.476999    1.837163
    6.400000    2.584584    2.287462    1.944509
    6.500000    3.210520    2.828610    2.292943
    6.600000    3.585233    3.239331    2.758350
    6.700000    3.305312    3.260412    2.750266
    6.800000    3.598627    3.166871    3.091621
    6.900000    4.172220    2.901060    3.414559
    7.000000    4.263132    2.959921    3.096019
    7.100000    4.574001    3.600700    3.216964
    7.200000    4.839125    4.549091    4.391181
    7.300000    4.566899    4.983627    5.498414
    7.400000    3.742774    4.563221    5.158945
    7.500000    3.233728    4.265690    4.387184
    7.600000    2.804408    3.516126    3.397655
    7.700000    2.678044    3.013150    2.711413
    7.800000    2.320107    2.378048    2.392662
    7.900000    1.847586    1.877212    2.219128
    8.000000    1.869137    1.698766    2.334393
    8.100000    1.985400    1.636497    2.300978
    8.200000    2.025687    1.538287    2.020016
    8.300000    2.131238    1.574254    2.131046
    8.400000    2.066868    1.500620    2.313831
    8.500000    1.952792    1.481414    2.388859
    8.600000    2.025457    1.612629    2.475978
    8.700000    2.049294    1.631492    2.294041
    8.800000    2.153832    1.714605    2.133524
    8.900000    2.217261    1.788750    1.957240
    9.000000    2.012425    1.832160    1.753621
    9.100000    1.834004    1.808422    1.762816
    9.200000    1.641367    1.631774    1.776856
    9.300000    1.494058    1.605917    1.775372
    9.400000    1.305868    1.609764    1.680120
    9.500000    1.238740    1.472989    1.577421
    9.600000    1.323237    1.268801    1.500769
    9.700000    1.315809    1.192441    1.458179
    9.800000    1.207725    1.126974    1.346805
    9.900000    1.163024    1.012340    1.186176
   10.000000    1.078893    0.940845    0.999401
   10.100000    1.005359    0.897935    0.870483
   10.200000    0.948974    0.923896    0.793223
   10.300000    0.927667    0.898778    0.791205
   10.400000    0.859608    0.856875    0.754843
   10.500000    0.792846    0.839897    0.744525
   10.600000    0.733014    0.826158    0.745593
   10.700000    0.685165    0.767828    0.739080
   10.800000    0.688965    0.763428    0.724520
   10.900000    0.702725    0.762941    0.663177
   11.000000    0.710506    0.759713    0.621072
   11.100000    0.725615    0.771815    0.638192
   11.200000    0.662164    0.791263    0.680182
   11.300000    0.630764    0.809791    0.766401
   11.400000    0.630259    0.826070    0.824457
   11.500000    0.687742    0.825341    0.819113
   11.600000    0.903470    1.007549    0.979938
   11.700000    0.917255    1.070049    1.063904
   11.800000    0.685985    0.845273    0.870601
   11.900000    0.655005    0.748941    0.792218
   12.000000    0.680168    0.710363    0.748449
   12.100000    0.757042    0.732286    0.758357
   12.200000    0.807042    0.782918    0.878561
   12.300000    0.815335    0.865781    0.901256
   12.400000    0.782825    0.960322    0.842778
   12.500000    0.757162    0.921905    0.764670
   13.000000    0.889516    0.861812    0.780756
   13.500000    0.976355    0.780474    0.919091
   14.000000    0.943897    0.934058    0.971446
   14.500000    0.867886    0.935416    1.035586
   15.000000    0.913126    0.869539    0.894666
   15.500000    1.008992    1.066041    1.018606
   16.000000    1.073469    1.053667    1.169933
   16.500000    1.121849    1.145570    1.040784
   17.000000    1.169598    1.104821    1.074685
   17.500000    1.119654    1.138945    1.110220
   18.000000    1.112151    1.200220    1.086294
   18.500000    1.154820    1.119266    1.094236
   19.000000    1.058243    1.100044    1.110947
   19.500000    1.124870    1.131984    1.133955
   20.000000    1.260448    1.160172    1.280700
   20.500000    1.123575    1.133196    1.191713
   21.000000    1.260988    1.397672    1.271994
   21.500000    1.242390    1.173913    1.216792
   22.000000    1.274861    1.316985    1.314503
   22.500000    0.987587    0.985799    1.019525
   23.000000    0.873199    0.925000    0.863811
   23.500000    0.768712    0.779220    0.727177
```

Every transition under 30 eV was moved up by the 1.329 eV that brings the gap to HSE06's, with its dipole kept, and ε₁ was found again. That takes the mean static permittivity from 2.67 to 2.46, with principal values from 2.41 to 2.49.

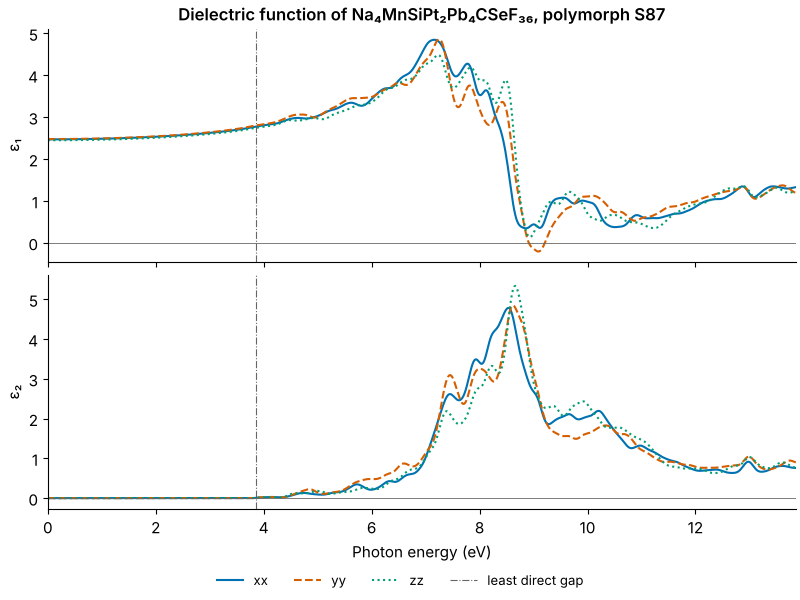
The real (top) and imaginary (bottom) diagonal parts of the dielectric tensor from independent transitions in r²SCAN+rVV10+U, moved up by 1.33 eV to HSE06's gap, smoothed by 0.05 eV.

The table gives the tensor that results, in the axes above, each value as a mean over 0.02 eV. The complex index is n + ik = √ε, the absorption coefficient is α = 4πk/λ, and the reflectance face on is |(√ε − 1)/(√ε + 1)|². In the table n, k and α are those of the mean of the tensor's diagonal, and R is the mean over its three principal polarisations.

| Energy (eV) | ε₁ xx | ε₁ yy | ε₁ zz | ε₁ xy | ε₁ xz | ε₁ yz | ε₂ xx | ε₂ yy | ε₂ zz | ε₂ xy | ε₂ xz | ε₂ yz | n | k | α (1/µm) | R (%) |
| --- | --- | --- | --- | --- | --- | --- | --- | --- | --- | --- | --- | --- | --- | --- | --- | --- |
| 0.0 | 2.47 | 2.47 | 2.45 | 0.02 | 0.03 | -0.03 | 0.00 | 0.00 | 0.00 | 0.00 | 0.00 | 0.00 | 1.569 | 0.000 | 0.00 | 4.9 |
| 0.5 | 2.47 | 2.48 | 2.45 | 0.02 | 0.03 | -0.03 | 0.00 | 0.00 | 0.00 | 0.00 | 0.00 | 0.00 | 1.570 | 0.000 | 0.00 | 4.9 |
| 1.0 | 2.48 | 2.49 | 2.46 | 0.02 | 0.03 | -0.03 | 0.00 | 0.00 | 0.00 | 0.00 | 0.00 | 0.00 | 1.574 | 0.000 | 0.00 | 5.0 |
| 1.5 | 2.50 | 2.51 | 2.48 | 0.02 | 0.03 | -0.03 | 0.00 | 0.00 | 0.00 | 0.00 | 0.00 | 0.00 | 1.580 | 0.000 | 0.00 | 5.1 |
| 2.0 | 2.53 | 2.54 | 2.51 | 0.02 | 0.03 | -0.03 | 0.00 | 0.00 | 0.00 | 0.00 | 0.00 | 0.00 | 1.589 | 0.000 | 0.00 | 5.2 |
| 2.5 | 2.57 | 2.58 | 2.54 | 0.02 | 0.03 | -0.03 | 0.00 | 0.00 | 0.00 | 0.00 | 0.00 | 0.00 | 1.601 | 0.000 | 0.00 | 5.3 |
| 2.9 | 2.61 | 2.62 | 2.58 | 0.02 | 0.03 | -0.04 | 0.00 | 0.00 | 0.00 | 0.00 | 0.00 | 0.00 | 1.614 | 0.000 | 0.00 | 5.5 |
| 3.0 | 2.62 | 2.64 | 2.60 | 0.02 | 0.03 | -0.04 | 0.00 | 0.00 | 0.00 | 0.00 | 0.00 | 0.00 | 1.618 | 0.000 | 0.00 | 5.6 |
| 3.1 | 2.64 | 2.65 | 2.61 | 0.02 | 0.03 | -0.04 | 0.00 | 0.00 | 0.00 | 0.00 | 0.00 | 0.00 | 1.622 | 0.000 | 0.00 | 5.6 |
| 3.2 | 2.65 | 2.67 | 2.62 | 0.01 | 0.03 | -0.04 | 0.00 | 0.00 | 0.00 | 0.00 | 0.00 | 0.00 | 1.626 | 0.000 | 0.00 | 5.7 |
| 3.3 | 2.66 | 2.68 | 2.64 | 0.01 | 0.03 | -0.04 | 0.00 | 0.00 | 0.00 | 0.00 | 0.00 | 0.00 | 1.631 | 0.000 | 0.00 | 5.8 |
| 3.4 | 2.68 | 2.70 | 2.65 | 0.01 | 0.03 | -0.04 | 0.00 | 0.00 | 0.00 | 0.00 | 0.00 | 0.00 | 1.636 | 0.000 | 0.00 | 5.8 |
| 3.5 | 2.70 | 2.72 | 2.67 | 0.01 | 0.03 | -0.04 | 0.00 | 0.00 | 0.00 | 0.00 | 0.00 | 0.00 | 1.641 | 0.000 | 0.00 | 5.9 |
| 3.6 | 2.71 | 2.74 | 2.69 | 0.01 | 0.03 | -0.04 | 0.00 | 0.00 | 0.00 | 0.00 | 0.00 | 0.00 | 1.647 | 0.000 | 0.00 | 6.0 |
| 3.7 | 2.74 | 2.76 | 2.71 | 0.01 | 0.03 | -0.04 | 0.00 | 0.00 | 0.00 | 0.00 | 0.00 | 0.00 | 1.654 | 0.000 | 0.00 | 6.1 |
| 3.8 | 2.76 | 2.79 | 2.73 | 0.01 | 0.04 | -0.04 | 0.00 | 0.00 | 0.00 | 0.00 | 0.00 | 0.00 | 1.661 | 0.000 | 0.00 | 6.2 |
| 3.9 | 2.78 | 2.81 | 2.75 | 0.01 | 0.04 | -0.04 | 0.01 | 0.02 | 0.02 | 0.00 | 0.00 | 0.00 | 1.668 | 0.005 | 0.19 | 6.3 |
| 4.0 | 2.80 | 2.83 | 2.77 | 0.01 | 0.04 | -0.04 | 0.02 | 0.02 | 0.02 | -0.01 | 0.00 | 0.00 | 1.673 | 0.007 | 0.27 | 6.3 |
| 4.1 | 2.82 | 2.85 | 2.79 | 0.01 | 0.05 | -0.04 | 0.03 | 0.03 | 0.02 | 0.00 | 0.01 | 0.00 | 1.679 | 0.008 | 0.34 | 6.4 |
| 4.2 | 2.84 | 2.87 | 2.81 | 0.02 | 0.03 | -0.04 | 0.03 | 0.02 | 0.02 | 0.00 | 0.02 | -0.01 | 1.685 | 0.007 | 0.32 | 6.5 |
| 4.3 | 2.87 | 2.91 | 2.84 | 0.02 | 0.03 | -0.03 | 0.02 | 0.02 | 0.01 | 0.00 | 0.01 | 0.00 | 1.696 | 0.004 | 0.19 | 6.7 |
| 4.4 | 2.92 | 2.97 | 2.91 | 0.01 | 0.03 | -0.02 | 0.03 | 0.02 | 0.03 | 0.00 | 0.00 | 0.01 | 1.713 | 0.008 | 0.36 | 6.9 |
| 4.5 | 2.96 | 3.03 | 2.93 | 0.01 | 0.04 | -0.04 | 0.06 | 0.06 | 0.11 | 0.00 | -0.01 | 0.05 | 1.725 | 0.022 | 1.02 | 7.1 |
| 4.6 | 2.98 | 3.06 | 2.91 | 0.00 | 0.06 | -0.08 | 0.10 | 0.12 | 0.12 | 0.00 | 0.02 | 0.04 | 1.728 | 0.034 | 1.56 | 7.1 |
| 4.7 | 2.97 | 3.06 | 2.92 | 0.00 | 0.03 | -0.10 | 0.13 | 0.17 | 0.12 | -0.01 | 0.04 | 0.02 | 1.728 | 0.041 | 1.94 | 7.1 |
| 4.8 | 2.96 | 3.06 | 2.95 | 0.00 | -0.01 | -0.11 | 0.13 | 0.22 | 0.12 | -0.02 | 0.04 | -0.02 | 1.730 | 0.045 | 2.20 | 7.2 |
| 4.9 | 2.98 | 2.99 | 2.98 | 0.02 | -0.03 | -0.08 | 0.10 | 0.22 | 0.16 | 0.00 | -0.01 | -0.04 | 1.728 | 0.046 | 2.31 | 7.2 |
| 5.0 | 3.02 | 3.00 | 2.97 | 0.00 | -0.01 | -0.06 | 0.09 | 0.13 | 0.19 | 0.02 | -0.06 | -0.04 | 1.732 | 0.039 | 1.98 | 7.2 |
| 5.1 | 3.08 | 3.09 | 2.94 | -0.04 | 0.03 | -0.04 | 0.08 | 0.10 | 0.16 | 0.00 | -0.07 | -0.03 | 1.743 | 0.033 | 1.73 | 7.4 |
| 5.2 | 3.15 | 3.17 | 2.99 | -0.05 | 0.05 | -0.03 | 0.11 | 0.12 | 0.10 | -0.04 | -0.05 | 0.02 | 1.762 | 0.031 | 1.62 | 7.6 |
| 5.3 | 3.18 | 3.23 | 3.07 | -0.01 | 0.07 | -0.09 | 0.14 | 0.15 | 0.11 | -0.06 | -0.04 | 0.05 | 1.777 | 0.038 | 2.06 | 7.9 |
| 5.4 | 3.23 | 3.30 | 3.12 | 0.00 | 0.06 | -0.14 | 0.14 | 0.16 | 0.14 | -0.03 | -0.02 | -0.01 | 1.793 | 0.042 | 2.29 | 8.1 |
| 5.5 | 3.30 | 3.39 | 3.15 | -0.06 | 0.07 | -0.12 | 0.19 | 0.22 | 0.15 | -0.04 | -0.04 | -0.05 | 1.812 | 0.051 | 2.87 | 8.4 |
| 5.6 | 3.35 | 3.45 | 3.21 | -0.07 | 0.10 | -0.11 | 0.26 | 0.31 | 0.16 | -0.14 | -0.01 | -0.08 | 1.828 | 0.067 | 3.81 | 8.6 |
| 5.7 | 3.32 | 3.45 | 3.27 | 0.04 | 0.06 | -0.06 | 0.36 | 0.40 | 0.20 | -0.20 | 0.02 | -0.10 | 1.832 | 0.087 | 5.05 | 8.8 |
| 5.8 | 3.26 | 3.45 | 3.29 | 0.12 | 0.05 | -0.01 | 0.33 | 0.44 | 0.26 | -0.14 | -0.02 | -0.06 | 1.828 | 0.093 | 5.46 | 8.7 |
| 5.9 | 3.30 | 3.46 | 3.30 | 0.13 | 0.08 | -0.04 | 0.24 | 0.48 | 0.26 | -0.09 | -0.02 | -0.01 | 1.833 | 0.088 | 5.28 | 8.7 |
| 6.0 | 3.43 | 3.47 | 3.35 | 0.11 | 0.11 | -0.09 | 0.20 | 0.48 | 0.24 | -0.04 | -0.01 | -0.04 | 1.851 | 0.083 | 5.02 | 9.0 |
| 6.1 | 3.56 | 3.54 | 3.44 | 0.07 | 0.10 | -0.08 | 0.25 | 0.48 | 0.22 | -0.07 | 0.04 | -0.10 | 1.877 | 0.084 | 5.19 | 9.4 |
| 6.2 | 3.67 | 3.64 | 3.58 | 0.14 | 0.04 | -0.02 | 0.33 | 0.53 | 0.25 | -0.12 | 0.03 | -0.11 | 1.908 | 0.097 | 6.13 | 9.9 |
| 6.3 | 3.69 | 3.68 | 3.69 | 0.21 | 0.03 | 0.05 | 0.44 | 0.62 | 0.38 | -0.01 | -0.04 | -0.10 | 1.924 | 0.125 | 7.96 | 10.1 |
| 6.4 | 3.71 | 3.75 | 3.69 | 0.10 | 0.11 | 0.09 | 0.41 | 0.64 | 0.46 | 0.06 | -0.08 | -0.01 | 1.932 | 0.130 | 8.41 | 10.3 |
| 6.5 | 3.88 | 3.85 | 3.78 | 0.03 | 0.19 | 0.04 | 0.42 | 0.80 | 0.48 | -0.01 | -0.03 | 0.08 | 1.965 | 0.145 | 9.53 | 10.8 |
| 6.6 | 3.99 | 3.76 | 3.89 | 0.05 | 0.21 | -0.05 | 0.55 | 0.89 | 0.61 | -0.11 | 0.07 | 0.10 | 1.977 | 0.173 | 11.56 | 11.1 |
| 6.7 | 4.04 | 3.78 | 3.90 | 0.16 | 0.13 | -0.09 | 0.61 | 0.82 | 0.72 | -0.12 | 0.15 | 0.08 | 1.984 | 0.180 | 12.21 | 11.2 |
| 6.8 | 4.21 | 3.97 | 3.95 | 0.19 | 0.07 | -0.16 | 0.61 | 0.78 | 0.73 | -0.05 | 0.13 | 0.07 | 2.018 | 0.176 | 12.11 | 11.7 |
| 6.9 | 4.45 | 4.20 | 4.13 | 0.20 | -0.01 | -0.18 | 0.75 | 0.92 | 0.79 | -0.02 | 0.12 | -0.02 | 2.073 | 0.198 | 13.84 | 12.5 |
| 7.0 | 4.71 | 4.36 | 4.28 | 0.18 | -0.03 | -0.13 | 0.99 | 1.14 | 1.03 | 0.03 | 0.01 | -0.06 | 2.124 | 0.248 | 17.56 | 13.5 |
| 7.1 | 4.84 | 4.49 | 4.30 | 0.12 | 0.01 | -0.09 | 1.41 | 1.29 | 1.21 | 0.00 | -0.01 | -0.02 | 2.152 | 0.303 | 21.77 | 14.1 |
| 7.2 | 4.86 | 4.84 | 4.49 | 0.18 | 0.00 | -0.20 | 1.81 | 1.65 | 1.43 | -0.05 | -0.09 | 0.04 | 2.206 | 0.369 | 26.96 | 15.3 |
| 7.3 | 4.73 | 4.87 | 4.45 | 0.22 | 0.18 | -0.26 | 2.24 | 2.44 | 2.01 | -0.05 | -0.19 | -0.16 | 2.222 | 0.501 | 37.09 | 16.4 |
| 7.4 | 4.40 | 4.28 | 3.91 | 0.38 | 0.37 | -0.07 | 2.62 | 3.09 | 2.25 | -0.09 | -0.02 | -0.17 | 2.140 | 0.620 | 46.48 | 16.5 |
| 7.5 | 3.98 | 3.49 | 3.66 | 0.49 | 0.30 | -0.14 | 2.60 | 3.09 | 2.00 | 0.20 | 0.19 | -0.08 | 2.028 | 0.632 | 48.07 | 15.2 |
| 7.6 | 3.97 | 3.16 | 3.77 | 0.29 | 0.19 | -0.15 | 2.43 | 2.62 | 1.84 | 0.33 | 0.18 | -0.24 | 1.991 | 0.576 | 44.39 | 14.1 |
| 7.7 | 4.18 | 3.43 | 3.98 | 0.25 | 0.25 | 0.11 | 2.51 | 2.28 | 1.91 | 0.27 | 0.22 | -0.24 | 2.040 | 0.547 | 42.72 | 14.5 |
| 7.8 | 4.34 | 3.84 | 4.20 | 0.33 | 0.16 | 0.11 | 3.01 | 2.62 | 2.16 | 0.44 | 0.41 | 0.12 | 2.122 | 0.612 | 48.37 | 16.1 |
| 7.9 | 3.89 | 3.59 | 4.14 | 0.03 | -0.13 | -0.28 | 3.55 | 3.17 | 2.67 | 0.66 | 0.34 | 0.11 | 2.104 | 0.744 | 59.57 | 17.5 |
| 8.0 | 3.42 | 3.17 | 3.82 | -0.33 | -0.03 | -0.26 | 3.39 | 3.27 | 2.78 | 0.51 | 0.05 | -0.20 | 2.019 | 0.779 | 63.16 | 17.1 |
| 8.1 | 3.71 | 2.89 | 3.94 | -0.45 | 0.29 | -0.07 | 3.41 | 3.21 | 2.92 | 0.11 | 0.30 | -0.19 | 2.031 | 0.783 | 64.27 | 17.3 |
| 8.2 | 3.47 | 2.76 | 3.62 | -0.19 | -0.18 | -0.14 | 4.10 | 2.99 | 3.40 | -0.17 | 0.76 | -0.02 | 2.010 | 0.870 | 72.31 | 18.1 |
| 8.3 | 2.96 | 3.07 | 3.24 | 0.14 | -0.69 | -0.33 | 4.21 | 2.88 | 3.20 | -0.18 | 0.29 | -0.14 | 1.962 | 0.874 | 73.53 | 18.0 |
| 8.4 | 2.69 | 3.41 | 3.62 | 0.35 | -0.61 | -0.38 | 4.47 | 3.38 | 3.10 | 0.19 | -0.16 | -0.35 | 2.015 | 0.906 | 77.10 | 18.9 |
| 8.5 | 2.07 | 3.27 | 4.04 | 0.00 | -0.31 | -0.26 | 4.79 | 4.26 | 3.99 | 0.50 | -0.45 | -0.77 | 2.060 | 1.056 | 90.94 | 21.5 |
| 8.6 | 1.06 | 2.21 | 3.17 | -0.28 | -0.01 | 0.53 | 4.74 | 4.98 | 5.30 | 0.20 | -0.38 | -0.78 | 1.948 | 1.285 | 112.01 | 25.1 |
| 8.7 | 0.43 | 1.25 | 1.55 | -0.11 | 0.11 | 0.53 | 3.95 | 4.65 | 5.34 | 0.03 | -0.30 | 0.04 | 1.710 | 1.359 | 119.84 | 25.8 |
| 8.8 | 0.36 | 0.61 | 0.61 | 0.00 | 0.20 | 0.09 | 3.38 | 4.41 | 4.61 | 0.06 | -0.24 | -0.06 | 1.532 | 1.349 | 120.35 | 25.5 |
| 8.9 | 0.32 | -0.05 | 0.07 | -0.05 | 0.32 | 0.29 | 2.93 | 3.75 | 3.70 | 0.21 | -0.09 | -0.14 | 1.337 | 1.294 | 116.70 | 24.9 |
| 9.0 | 0.49 | -0.12 | 0.22 | -0.12 | 0.22 | 0.20 | 2.67 | 3.11 | 2.85 | 0.11 | 0.09 | 0.15 | 1.241 | 1.159 | 105.74 | 22.1 |
| 9.1 | 0.31 | -0.26 | 0.50 | -0.09 | 0.10 | -0.05 | 2.48 | 2.57 | 2.46 | 0.13 | 0.05 | 0.05 | 1.161 | 1.078 | 99.44 | 20.6 |
| 9.2 | 0.47 | -0.04 | 0.79 | -0.14 | 0.10 | 0.02 | 1.92 | 1.99 | 2.24 | 0.12 | -0.01 | -0.07 | 1.117 | 0.919 | 85.66 | 16.6 |
| 9.3 | 0.90 | 0.29 | 1.02 | -0.21 | 0.12 | 0.03 | 1.84 | 1.73 | 2.29 | 0.07 | -0.10 | -0.02 | 1.187 | 0.822 | 77.47 | 13.6 |
| 9.4 | 1.05 | 0.52 | 0.93 | -0.21 | 0.30 | -0.05 | 1.97 | 1.65 | 2.34 | -0.08 | -0.14 | -0.06 | 1.221 | 0.812 | 77.36 | 13.1 |
| 9.5 | 1.07 | 0.66 | 0.91 | -0.04 | 0.51 | -0.01 | 2.03 | 1.57 | 2.10 | -0.17 | 0.00 | -0.12 | 1.219 | 0.778 | 74.94 | 12.4 |
| 9.6 | 1.09 | 0.83 | 1.21 | 0.10 | 0.53 | -0.01 | 2.09 | 1.56 | 2.06 | -0.05 | 0.38 | -0.10 | 1.267 | 0.751 | 73.11 | 11.6 |
| 9.7 | 0.94 | 0.85 | 1.21 | 0.03 | 0.20 | -0.03 | 2.12 | 1.55 | 2.30 | 0.08 | 0.52 | -0.16 | 1.270 | 0.782 | 76.92 | 11.8 |
| 9.8 | 0.95 | 1.00 | 1.10 | -0.03 | 0.07 | 0.08 | 1.96 | 1.46 | 2.36 | -0.01 | 0.44 | -0.23 | 1.265 | 0.763 | 75.76 | 11.3 |
| 9.9 | 1.02 | 1.11 | 0.96 | 0.09 | -0.06 | 0.16 | 2.00 | 1.58 | 2.45 | 0.00 | 0.44 | -0.09 | 1.283 | 0.784 | 78.71 | 11.8 |
| 10.0 | 0.97 | 1.09 | 0.67 | 0.08 | -0.22 | 0.03 | 2.05 | 1.63 | 2.37 | 0.10 | 0.31 | -0.03 | 1.250 | 0.807 | 81.77 | 12.5 |
| 10.1 | 0.96 | 1.13 | 0.59 | 0.04 | -0.16 | 0.00 | 2.09 | 1.68 | 2.15 | 0.14 | 0.05 | -0.14 | 1.237 | 0.798 | 81.66 | 12.4 |
| 10.2 | 0.78 | 1.09 | 0.52 | -0.02 | 0.04 | 0.09 | 2.24 | 1.77 | 2.02 | 0.16 | 0.13 | -0.12 | 1.216 | 0.826 | 85.44 | 13.2 |
| 10.3 | 0.49 | 0.98 | 0.55 | -0.11 | -0.05 | 0.05 | 2.09 | 1.83 | 1.80 | 0.15 | 0.15 | -0.06 | 1.161 | 0.821 | 85.68 | 13.2 |
| 10.4 | 0.40 | 0.83 | 0.67 | -0.14 | 0.04 | -0.05 | 1.88 | 1.83 | 1.77 | 0.03 | 0.10 | -0.08 | 1.133 | 0.806 | 84.93 | 13.0 |
| 10.5 | 0.36 | 0.70 | 0.67 | -0.04 | 0.09 | -0.07 | 1.69 | 1.68 | 1.76 | -0.07 | 0.21 | -0.23 | 1.092 | 0.783 | 83.34 | 12.6 |
| 10.6 | 0.38 | 0.76 | 0.62 | 0.08 | -0.01 | 0.05 | 1.54 | 1.60 | 1.79 | 0.02 | 0.29 | -0.32 | 1.080 | 0.760 | 81.60 | 11.8 |
| 10.7 | 0.40 | 0.68 | 0.52 | 0.04 | -0.09 | 0.17 | 1.36 | 1.62 | 1.71 | 0.11 | 0.23 | -0.32 | 1.046 | 0.748 | 81.08 | 11.7 |
| 10.8 | 0.57 | 0.56 | 0.49 | 0.01 | -0.06 | 0.28 | 1.23 | 1.52 | 1.60 | 0.11 | 0.18 | -0.28 | 1.022 | 0.710 | 77.76 | 11.0 |
| 10.9 | 0.68 | 0.51 | 0.49 | 0.01 | -0.01 | 0.36 | 1.29 | 1.33 | 1.52 | 0.13 | 0.20 | -0.15 | 1.012 | 0.682 | 75.35 | 10.7 |
| 11.0 | 0.62 | 0.59 | 0.46 | -0.04 | -0.03 | 0.31 | 1.34 | 1.20 | 1.48 | 0.16 | 0.30 | -0.05 | 1.001 | 0.668 | 74.52 | 10.3 |
| 11.1 | 0.57 | 0.61 | 0.38 | -0.10 | -0.15 | 0.27 | 1.24 | 1.15 | 1.38 | 0.14 | 0.32 | -0.03 | 0.970 | 0.646 | 72.73 | 10.1 |
| 11.2 | 0.59 | 0.64 | 0.35 | -0.12 | -0.24 | 0.27 | 1.18 | 1.04 | 1.24 | 0.08 | 0.25 | -0.01 | 0.947 | 0.609 | 69.13 | 9.6 |
| 11.3 | 0.58 | 0.70 | 0.36 | -0.07 | -0.26 | 0.27 | 1.11 | 0.97 | 1.06 | 0.06 | 0.14 | 0.02 | 0.928 | 0.562 | 64.36 | 8.9 |
| 11.4 | 0.62 | 0.79 | 0.45 | -0.06 | -0.18 | 0.25 | 1.02 | 0.90 | 0.90 | 0.09 | 0.09 | 0.08 | 0.934 | 0.504 | 58.23 | 7.3 |
| 11.5 | 0.65 | 0.86 | 0.58 | -0.08 | -0.15 | 0.19 | 0.96 | 0.92 | 0.80 | 0.10 | 0.11 | 0.09 | 0.957 | 0.468 | 54.52 | 5.9 |
| 11.6 | 0.70 | 0.86 | 0.69 | -0.12 | -0.16 | 0.17 | 0.93 | 0.91 | 0.79 | 0.10 | 0.14 | 0.08 | 0.977 | 0.449 | 52.81 | 5.3 |
| 11.7 | 0.69 | 0.89 | 0.74 | -0.12 | -0.18 | 0.17 | 0.89 | 0.87 | 0.77 | 0.05 | 0.12 | 0.08 | 0.979 | 0.429 | 50.89 | 5.0 |
| 11.8 | 0.74 | 0.94 | 0.83 | -0.08 | -0.16 | 0.16 | 0.80 | 0.84 | 0.74 | 0.04 | 0.12 | 0.10 | 0.996 | 0.398 | 47.59 | 4.1 |
| 11.9 | 0.78 | 0.96 | 0.88 | -0.09 | -0.20 | 0.12 | 0.75 | 0.84 | 0.75 | 0.08 | 0.14 | 0.13 | 1.012 | 0.385 | 46.45 | 3.8 |
| 12.0 | 0.85 | 0.98 | 0.92 | -0.14 | -0.22 | 0.07 | 0.70 | 0.78 | 0.74 | 0.07 | 0.09 | 0.10 | 1.024 | 0.362 | 43.99 | 3.5 |
| 12.1 | 0.94 | 1.05 | 0.94 | -0.12 | -0.21 | 0.07 | 0.68 | 0.76 | 0.73 | 0.03 | 0.10 | 0.05 | 1.047 | 0.346 | 42.45 | 3.2 |
| 12.2 | 1.00 | 1.09 | 0.96 | -0.09 | -0.26 | 0.09 | 0.70 | 0.76 | 0.69 | 0.05 | 0.09 | 0.04 | 1.064 | 0.337 | 41.72 | 3.1 |
| 12.3 | 1.03 | 1.13 | 1.05 | -0.12 | -0.28 | 0.10 | 0.71 | 0.76 | 0.62 | 0.08 | 0.05 | 0.05 | 1.083 | 0.323 | 40.25 | 2.9 |
| 12.4 | 1.04 | 1.17 | 1.15 | -0.18 | -0.28 | 0.09 | 0.73 | 0.76 | 0.63 | 0.05 | 0.01 | 0.05 | 1.106 | 0.320 | 40.18 | 2.9 |
| 12.5 | 1.04 | 1.21 | 1.24 | -0.18 | -0.26 | 0.11 | 0.68 | 0.79 | 0.66 | 0.01 | -0.02 | 0.01 | 1.124 | 0.316 | 40.06 | 2.8 |
| 12.6 | 1.11 | 1.23 | 1.30 | -0.17 | -0.26 | 0.17 | 0.64 | 0.80 | 0.74 | 0.00 | -0.03 | 0.03 | 1.147 | 0.317 | 40.44 | 2.9 |
| 12.7 | 1.19 | 1.25 | 1.29 | -0.19 | -0.28 | 0.19 | 0.63 | 0.83 | 0.82 | 0.00 | -0.05 | 0.07 | 1.162 | 0.327 | 42.06 | 3.1 |
| 12.8 | 1.31 | 1.29 | 1.30 | -0.25 | -0.31 | 0.22 | 0.66 | 0.82 | 0.81 | -0.03 | -0.11 | 0.11 | 1.184 | 0.321 | 41.71 | 3.1 |
| 12.9 | 1.37 | 1.37 | 1.38 | -0.30 | -0.32 | 0.27 | 0.84 | 0.94 | 0.91 | -0.19 | -0.24 | 0.23 | 1.228 | 0.365 | 47.76 | 3.8 |
| 13.0 | 1.16 | 1.18 | 1.22 | -0.08 | -0.12 | 0.09 | 0.96 | 1.09 | 1.08 | -0.35 | -0.37 | 0.41 | 1.175 | 0.444 | 58.47 | 4.7 |
| 13.1 | 1.06 | 1.02 | 1.06 | 0.09 | 0.04 | -0.11 | 0.74 | 0.90 | 0.92 | -0.16 | -0.21 | 0.25 | 1.095 | 0.389 | 51.64 | 3.8 |
| 13.2 | 1.20 | 1.09 | 1.11 | 0.01 | -0.01 | -0.07 | 0.65 | 0.77 | 0.81 | -0.06 | -0.11 | 0.14 | 1.115 | 0.334 | 44.74 | 2.8 |
| 13.3 | 1.29 | 1.18 | 1.17 | -0.05 | -0.04 | -0.03 | 0.67 | 0.71 | 0.76 | -0.07 | -0.10 | 0.12 | 1.146 | 0.312 | 42.03 | 2.5 |
| 13.4 | 1.35 | 1.28 | 1.26 | -0.02 | -0.03 | -0.01 | 0.73 | 0.72 | 0.75 | -0.11 | -0.10 | 0.12 | 1.180 | 0.311 | 42.23 | 2.7 |
| 13.5 | 1.34 | 1.34 | 1.33 | 0.00 | -0.05 | 0.03 | 0.80 | 0.77 | 0.84 | -0.09 | -0.08 | 0.15 | 1.203 | 0.333 | 45.63 | 3.1 |
| 13.6 | 1.31 | 1.38 | 1.25 | -0.02 | -0.08 | -0.02 | 0.81 | 0.84 | 0.91 | -0.10 | -0.12 | 0.23 | 1.201 | 0.356 | 49.01 | 3.4 |
| 13.7 | 1.29 | 1.34 | 1.19 | 0.03 | -0.03 | -0.13 | 0.80 | 0.94 | 0.86 | -0.13 | -0.16 | 0.22 | 1.185 | 0.366 | 50.86 | 3.6 |
| 13.8 | 1.31 | 1.22 | 1.21 | 0.08 | 0.01 | -0.17 | 0.76 | 0.94 | 0.78 | -0.09 | -0.13 | 0.14 | 1.171 | 0.353 | 49.35 | 3.4 |
| 14.0 | 1.40 | 1.28 | 1.35 | 0.05 | 0.04 | -0.19 | 0.75 | 0.76 | 0.77 | -0.01 | -0.08 | 0.05 | 1.203 | 0.317 | 45.01 | 3.0 |
| 14.5 | 1.36 | 1.28 | 1.39 | -0.03 | 0.10 | -0.09 | 0.93 | 0.84 | 0.83 | 0.07 | -0.01 | -0.03 | 1.213 | 0.356 | 52.33 | 3.5 |
| 15.0 | 1.35 | 1.43 | 1.39 | -0.05 | -0.02 | -0.03 | 0.95 | 0.88 | 0.93 | 0.03 | -0.02 | -0.03 | 1.235 | 0.371 | 56.48 | 3.8 |
| 15.5 | 1.29 | 1.32 | 1.29 | -0.06 | -0.01 | -0.01 | 1.07 | 0.94 | 1.06 | -0.04 | 0.02 | 0.03 | 1.216 | 0.421 | 66.11 | 4.4 |
| 16.0 | 1.30 | 1.39 | 1.22 | -0.06 | -0.01 | -0.02 | 0.91 | 0.98 | 0.93 | -0.03 | 0.03 | -0.06 | 1.206 | 0.390 | 63.18 | 3.9 |
| 16.5 | 1.39 | 1.48 | 1.36 | -0.02 | -0.04 | 0.00 | 0.88 | 1.05 | 0.92 | -0.04 | 0.00 | -0.03 | 1.248 | 0.382 | 63.81 | 4.0 |
| 17.0 | 1.35 | 1.30 | 1.35 | 0.03 | -0.05 | 0.00 | 1.05 | 1.01 | 1.00 | -0.02 | 0.00 | 0.02 | 1.227 | 0.415 | 71.58 | 4.4 |
| 17.5 | 1.26 | 1.29 | 1.19 | -0.02 | -0.06 | -0.05 | 1.03 | 1.05 | 1.11 | 0.02 | -0.03 | -0.04 | 1.201 | 0.442 | 78.35 | 4.7 |
| 18.0 | 1.23 | 1.25 | 1.24 | -0.01 | -0.02 | 0.05 | 1.13 | 1.17 | 1.10 | -0.06 | -0.03 | -0.04 | 1.209 | 0.468 | 85.38 | 5.2 |
| 18.5 | 1.14 | 1.20 | 1.18 | 0.04 | -0.01 | 0.00 | 1.16 | 1.14 | 1.12 | -0.04 | -0.03 | 0.00 | 1.186 | 0.481 | 90.15 | 5.3 |
| 19.0 | 1.10 | 1.10 | 1.15 | 0.00 | -0.03 | 0.04 | 1.08 | 1.11 | 1.12 | -0.01 | -0.01 | -0.01 | 1.159 | 0.475 | 91.56 | 5.2 |
| 19.5 | 1.12 | 1.03 | 1.13 | -0.02 | -0.01 | -0.04 | 1.11 | 1.11 | 1.13 | -0.01 | -0.06 | 0.02 | 1.152 | 0.485 | 95.77 | 5.3 |
| 20.0 | 1.02 | 0.99 | 1.06 | 0.03 | -0.02 | -0.02 | 1.13 | 1.05 | 1.13 | -0.01 | -0.01 | -0.05 | 1.124 | 0.490 | 99.24 | 5.4 |
| 20.5 | 1.04 | 1.02 | 1.02 | 0.01 | -0.01 | 0.03 | 1.09 | 1.04 | 1.09 | -0.02 | -0.04 | -0.01 | 1.121 | 0.478 | 99.41 | 5.2 |
| 21.0 | 1.07 | 1.08 | 1.03 | 0.00 | -0.03 | 0.04 | 1.18 | 1.29 | 1.13 | -0.03 | -0.05 | 0.04 | 1.154 | 0.520 | 110.65 | 6.0 |
| 21.5 | 0.85 | 0.93 | 0.95 | 0.08 | 0.07 | 0.05 | 1.30 | 1.19 | 1.33 | 0.01 | -0.02 | 0.04 | 1.112 | 0.572 | 124.62 | 7.1 |
| 22.0 | 0.89 | 0.98 | 0.90 | -0.05 | -0.01 | -0.02 | 1.10 | 1.15 | 1.14 | 0.01 | -0.03 | 0.01 | 1.092 | 0.518 | 115.51 | 6.0 |
| 22.5 | 0.84 | 0.70 | 0.77 | 0.02 | 0.03 | 0.00 | 1.30 | 1.43 | 1.32 | -0.02 | -0.01 | -0.01 | 1.078 | 0.627 | 143.02 | 8.5 |
| 23.0 | 0.65 | 0.69 | 0.68 | 0.01 | 0.05 | -0.02 | 1.23 | 1.23 | 1.26 | 0.01 | -0.02 | 0.02 | 1.021 | 0.608 | 141.71 | 8.3 |
| 23.5 | 0.28 | 0.29 | 0.25 | -0.01 | 0.00 | -0.01 | 1.01 | 1.04 | 0.98 | 0.00 | 0.01 | 0.04 | 0.813 | 0.620 | 147.69 | 11.4 |
| 24.0 | 0.46 | 0.48 | 0.43 | -0.01 | 0.01 | -0.01 | 1.00 | 1.01 | 0.99 | 0.00 | 0.01 | -0.02 | 0.883 | 0.567 | 137.98 | 8.7 |
| 24.5 | 0.35 | 0.31 | 0.30 | -0.03 | 0.01 | 0.00 | 0.84 | 0.87 | 0.79 | 0.01 | -0.01 | -0.01 | 0.779 | 0.535 | 132.76 | 9.7 |
| 25.0 | 0.39 | 0.40 | 0.43 | 0.01 | -0.01 | 0.02 | 0.79 | 0.79 | 0.76 | -0.01 | 0.01 | 0.00 | 0.802 | 0.485 | 122.92 | 7.9 |

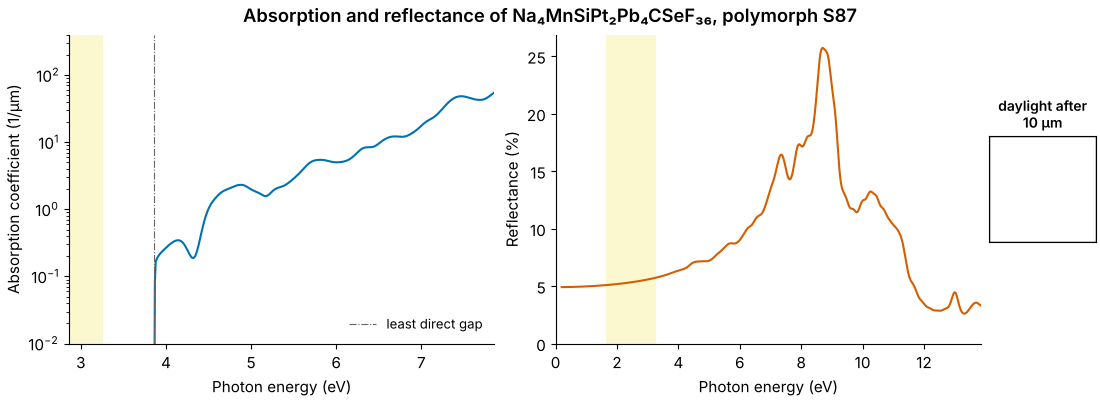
The absorption coefficient of the mean permittivity (left), and the reflectance face on as a mean over polarisations, smoothed by 0.05 eV (middle), moved up by 1.33 eV to HSE06's gap. Yellow marks the visible range. The square is the colour of daylight after 10 µm of the crystal, with no loss to reflection.

Daylight that has passed 10 µm of the crystal has the CIELAB coordinates L* 100, a* 0, b* 0, which is colourless. With no shift it has L* 99, a* -22, b* 75, which is yellow. Daylight and the eye are the CIE's standards, D65 and the observer of 1931. Excitons, which are left out, absorb below the gap, and so could colour it.

These are the most prominent peaks of the mean ε₂ between bands below 14 eV, after smoothing by 0.1 eV. The shares are those of the transitions within 0.25 eV of each, by the shells on which they start and end.

| Energy (eV) | ε₂ | Largest shares |
| --- | --- | --- |
| 8.62 | 4.64 | F p → Pt d 27%, F p → F p 24% and F p → Pb p 12% |
| 12.98 | 0.93 | F p → Pb p 23%, F p → F p 18% and F p → Pt s 13% |


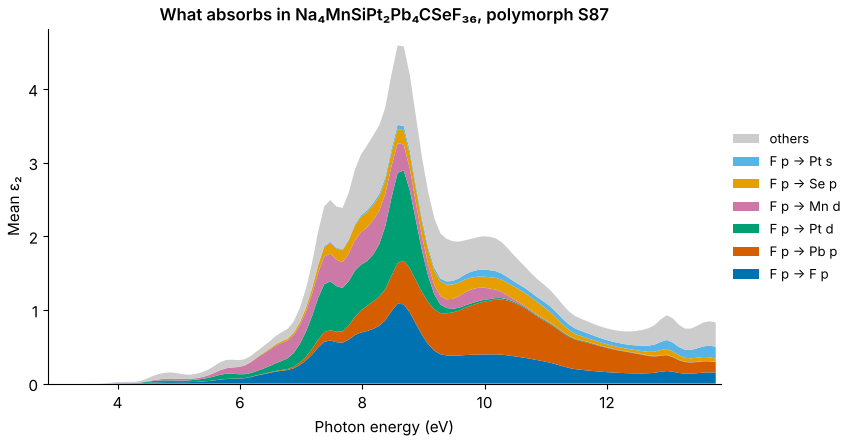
The mean ε₂, moved up by 1.33 eV to HSE06's gap, smoothed by 0.1 eV and split by the shells on which its transitions start and end. The shares are those at the coarser mesh's points, by the states' weights in the atoms' spheres.

#### Energy loss and films

A fast electron loses energy in proportion to −Im(1/ε), which peaks at a plasmon, where ε₁ passes through zero. A peak at which ε₁ stays far from zero comes from transitions between bands, and the main plasmon can lie above the range shown. Local fields, which are left out, move such peaks, and transitions above 30 eV count here only by their static part. The curve is highest near the end of its range, and isn't reliable there, since local fields can damp such a rise strongly and the calculated bands are running out.

A free-standing film of thickness d passes the share |(1 − r²) e^(iδ) / (1 − r² e^(2iδ))|² of the light, with r = (√ε − 1)/(√ε + 1) and δ = 2π √ε d/λ. The table gives it in %, for the mean permittivity.

| Wavelength (nm) | 50 nm | 200 nm | 1000 nm |
| --- | --- | --- | --- |
| 193 | 60.6 | 15.4 | 0.0 |
| 248 | 75.3 | 59.8 | 12.1 |
| 355 | 79.2 | 94.7 | 88.7 |
| 405 | 81.4 | 81.5 | 100.0 |
| 486 | 84.9 | 85.4 | 82.1 |
| 589 | 88.4 | 98.6 | 82.6 |
| 656 | 90.2 | 99.8 | 94.8 |
| 1064 | 95.7 | 83.1 | 99.7 |
| 1550 | 97.9 | 83.3 | 99.8 |
| 2500 | 99.2 | 90.1 | 89.8 |

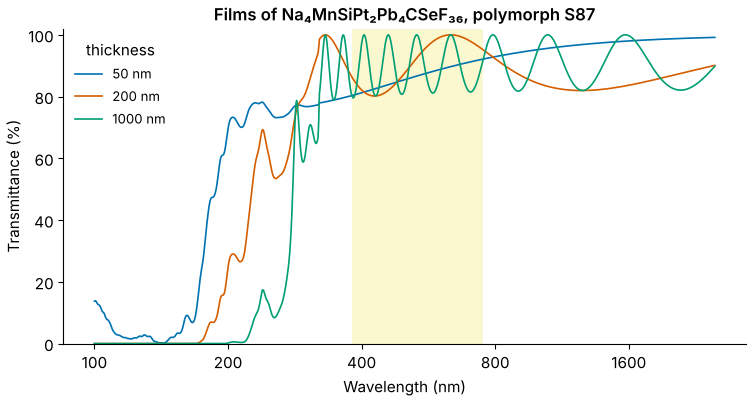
The transmittance of free-standing films of fine grains, with their interference fringes, moved up by 1.33 eV to HSE06's gap. Yellow marks the visible range.

#### Refractive index

Under the gap the principal indices are the roots of the tensor's eigenvalues, and the birefringence is the greatest less the least. The lattice's part, which lowers the index in the infrared, is left out.

| Wavelength (nm) | Least | Middle | Greatest | Mean | Birefringence |
| --- | --- | --- | --- | --- | --- |
| 355 | 1.620 | 1.647 | 1.654 | 1.641 | 0.034 |
| 405 | 1.601 | 1.627 | 1.633 | 1.620 | 0.032 |
| 486 | 1.584 | 1.610 | 1.614 | 1.603 | 0.030 |
| 589 | 1.573 | 1.598 | 1.602 | 1.591 | 0.029 |
| 656 | 1.569 | 1.594 | 1.598 | 1.587 | 0.029 |
| 1064 | 1.558 | 1.583 | 1.586 | 1.576 | 0.028 |
| 1550 | 1.555 | 1.579 | 1.582 | 1.572 | 0.027 |
| 2500 | 1.553 | 1.577 | 1.580 | 1.570 | 0.027 |
| 5000 | 1.553 | 1.577 | 1.579 | 1.570 | 0.027 |

The Abbe number is (n₅₈₉ − 1)/(n₄₈₆ − n₆₅₆) = 0.5913/0.01609 = 37. Infrared phonons and excitons, which are missing, would both lower it.

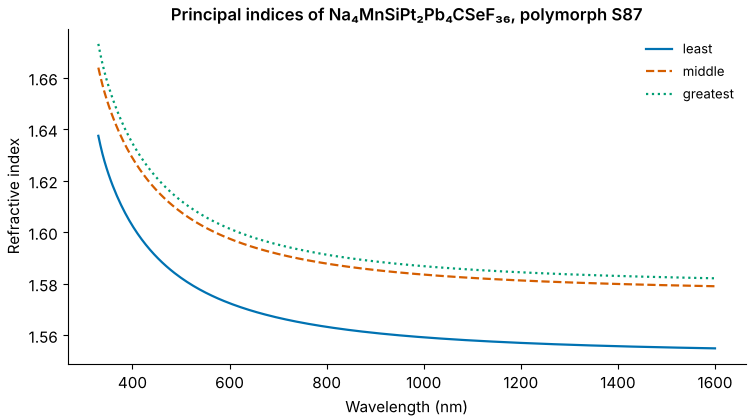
The three principal refractive indices where the crystal doesn't absorb by direct transitions, moved up by 1.33 eV to HSE06's gap. The lattice's part is left out.

Up to 2.90 eV the mean permittivity fits Sellmeier's form n² = 1.6303 + 0.8324 λ²/(λ² − 0.02686), with λ in µm, and misses by 3.6e-05 as a root mean square. From it come the group index, n − λ dn/dλ, and the dispersion of the group velocity, λ³/(2πc²) d²n/dλ². The lattice's part, which turns the dispersion negative in the infrared, is left out.

| Wavelength (nm) | Index | Group index | Dispersion (fs²/mm) |
| --- | --- | --- | --- |
| 486 | 1.603 | 1.678 | 224 |
| 589 | 1.591 | 1.639 | 164 |
| 656 | 1.587 | 1.624 | 140 |
| 1064 | 1.576 | 1.589 | 77 |
| 1550 | 1.572 | 1.578 | 51 |
| 2500 | 1.570 | 1.573 | 31 |

#### As a solar absorber

A film of thickness d with a mirror behind it absorbs the share 1 − exp(−2αd) of each energy in the standard spectrum AM1.5G (ASTM G173, 1000 W/m²), which gives its short-circuit current J. Its dark current is taken as the emission of a perfect absorber with its gap of 3.8597 eV, without spin–orbit coupling, at 300 K: J₀ = 2πq (kT)³ (x² + 2x + 2) exp(−x)/(h³c²) = 8.93e-59 mA/cm², with q the electron's charge and x the gap over kT. So a weak edge lowers the current, and isn't allowed to raise the open-circuit voltage, V = kT ln(J/J₀ + 1)/q. The efficiency is the greatest power on the diode's curve, J × V × the fill factor, over the sunlight's. All the sunlight above the gap would give 0.0 mA/cm² and 0.1%, which is Shockley and Queisser's limit. Defects, reflection and transport are left out.

| Thickness (nm) | J (mA/cm²) | Share of the light above the gap (%) | V (V) | Fill factor | Efficiency (%) |
| --- | --- | --- | --- | --- | --- |
| 50 | 0.00 | 2 | 3.274 | 0.954 | 0.0 |
| 100 | 0.00 | 4 | 3.291 | 0.954 | 0.0 |
| 200 | 0.00 | 7 | 3.309 | 0.955 | 0.0 |
| 500 | 0.01 | 17 | 3.331 | 0.955 | 0.0 |
| 1000 | 0.01 | 31 | 3.346 | 0.955 | 0.0 |
| 2000 | 0.02 | 52 | 3.359 | 0.955 | 0.1 |
| 5000 | 0.04 | 81 | 3.370 | 0.955 | 0.1 |

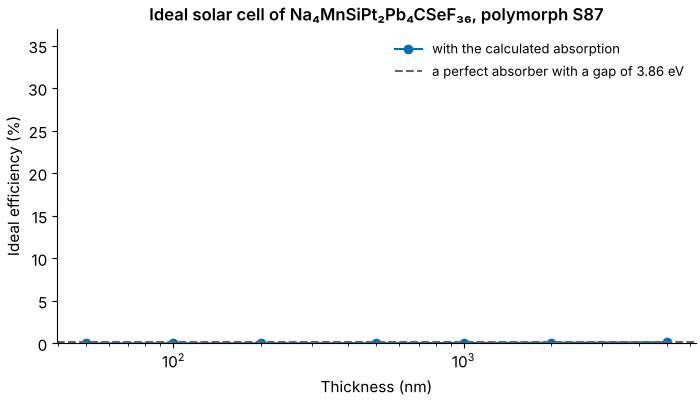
An ideal solar cell's efficiency against the film's thickness, with two passes of the light and a perfect absorber's dark current.

#### Error bars

Each value was found again from the coarser mesh's spectrum, and with the gap raised by its own error bar. Its error bar is the root of the sum of the two changes' squares. That covers the sampling of the Brillouin zone alone. The last column has each value with r²SCAN+rVV10+U's own gap, and so shows how much it hangs on the functional. Neither covers excitons, local fields or the lattice's motion.

|  | Finer mesh | Coarser mesh | Gap raised by its error bar | ± | With no shift |
| --- | --- | --- | --- | --- | --- |
| Mean electronic permittivity after the shift | 2.463 | 2.460 | 2.461 | 0.003 | 2.671 |
| Least principal permittivity | 2.409 | 2.406 | 2.408 | 0.004 | 2.607 |
| Greatest principal permittivity | 2.494 | 2.490 | 2.492 | 0.004 | 2.710 |
| Mean index at 589 nm | 1.5913 | 1.5904 | 1.5908 | 0.0011 | 1.6738 |
| Birefringence at 589 nm without local fields | 0.0290 | 0.0289 | 0.0290 | 0.0002 | 0.0358 |
| Abbe number | 36.8 | 37.0 | 36.9 | 0.2 | – |
| Energy at which absorption first reaches 1 per µm (eV) | 4.497 | 4.493 | 4.507 | 0.011 | 3.245 |
| Absorption 0.5 eV above the least direct gap (1/µm) | 0.23 | 0.21 | 0.23 | 0.02 | 0.15 |
| Absorption 1 eV above the least direct gap (1/µm) | 2.31 | 2.36 | 2.32 | 0.04 | 1.65 |
| Ideal solar efficiency of a 500 nm film (%) | 0.03 | 0.02 | 0.02 | 0.00 | 3.28 |
| Ideal solar efficiency of a 2 µm film (%) | 0.08 | 0.07 | 0.07 | 0.01 | 7.21 |
| Solar limit of a perfect absorber with the same gap (%) | 0.15 | 0.15 | 0.13 | 0.02 | 11.96 |
| Reflectance at 589 nm (%) | 5.21 | 5.20 | 5.20 | 0.01 | 6.35 |

The error bar of HSE06's gaps is the 0.0105 eV between its two meshes, and covers the mesh alone.

#### Limits

The shift rests on HSE06. Another hybrid can give another gap, which the error bars don't cover.

Local fields differ between the axes, so they can change the birefringence by far more than its error bar here. A self-consistent response to a field includes them, and this spectrum doesn't.

Gaussians at a few k-points give the absorption just above the edge as separate bumps, and what they spill under the least direct gap is cut from ε₂ but kept in ε₁. So the onset and any thin film's efficiency are rough.

Transitions within an open shell (d–d or f–f), which are weak but can set a crystal's colour, aren't described by independent electrons. Nor are the multiplets and the pull of a hole left in such a shell, so an edge that starts on one is rough.



Further known sources of error: the limited number of empty bands.

## Carrier masses of Na4MnSiPt2Pb4CSeF36 (S87)

The bands are VASP's, in r²SCAN, with a Hubbard U where the polymorph has one.

The values are those of state S87, which stands for the polymorph.

### The bands

The cell, in Å, is the one relaxed in r²SCAN+rVV10, with 50 atoms. Tensors below are in its Cartesian frame, directions in square brackets are the nearest short multiples of its vectors, within 8°, and k-points are fractions of its reciprocal vectors.

```
    9.2508     0.0328    -0.0143
   -2.8160     9.1860    -0.0105
   -4.5657    -3.0373     8.0684
```

The density was found in r²SCAN+U without spin–orbit coupling, in VASP, with plane waves to 500 eV on a 4×3×3 mesh. rVV10, which serves the forces, is left out. U − J is 2.5 eV on Mn d, as fixed by matching HSE06's moment in this compound. The moments were started parallel, which needn't be the lowest order, and the cell ended with 3.0 μB. That state is kept at every temperature. That parts the two spins' edges by 1 meV for holes and 607 meV for electrons. Once heat disorders the moments both spins would count alike, which can double a band's effective density of states and add up to (k/e) ln 2 to the size of its Seebeck coefficient.

VASP printed these iterations, with the energy, its change and the residuals:

```
       N       E                     dE             d eps       ncg     rms          rms(c)
DAV:   1     0.913540620665E+04    0.91354E+04   -0.18679E+05 24435   0.217E+03
DAV:   2     0.163744734150E+04   -0.74980E+04   -0.69444E+04 24735   0.103E+03
DAV:   3    -0.458777364586E+03   -0.20962E+04   -0.19818E+04 29760   0.523E+02
DAV:   4    -0.798986371716E+03   -0.34021E+03   -0.33277E+03 35865   0.254E+02
DAV:   5    -0.814218339088E+03   -0.15232E+02   -0.14926E+02 35175   0.562E+01
DAV:   6    -0.815294102639E+03   -0.10758E+01   -0.10676E+01 34140   0.139E+01    0.868E+01
DAV:   7    -0.631551895468E+03    0.18374E+03   -0.77266E+01 30660   0.523E+01    0.616E+01
DAV:   8    -0.621719939198E+03    0.98320E+01   -0.65152E+01 36345   0.485E+01    0.464E+01
DAV:   9    -0.622234756202E+03   -0.51482E+00   -0.63012E+00 32115   0.180E+01    0.446E+01
DAV:  10    -0.626008169073E+03   -0.37734E+01   -0.92605E+00 36600   0.272E+01    0.163E+01
DAV:  11    -0.622237338813E+03    0.37708E+01   -0.88565E+00 34605   0.321E+01    0.612E+00
DAV:  12    -0.622297630714E+03   -0.60292E-01   -0.15811E+00 31620   0.431E+00    0.221E+00
DAV:  13    -0.622287628780E+03    0.10002E-01   -0.13493E-01 36030   0.250E+00    0.127E+00
DAV:  14    -0.622286309115E+03    0.13197E-02   -0.23891E-02 36045   0.888E-01    0.981E-01
DAV:  15    -0.622286924919E+03   -0.61580E-03   -0.35298E-03 31680   0.366E-01    0.806E-01
DAV:  16    -0.622286526217E+03    0.39870E-03   -0.27827E-03 33405   0.386E-01    0.301E-01
DAV:  17    -0.622286540765E+03   -0.14548E-04   -0.10620E-03 29175   0.150E-01    0.177E-01
DAV:  18    -0.622286238333E+03    0.30243E-03   -0.30805E-04 19080   0.190E-01    0.126E-01
DAV:  19    -0.622286045154E+03    0.19318E-03   -0.41288E-04 21030   0.124E-01    0.270E-02
DAV:  20    -0.622286003088E+03    0.42066E-04   -0.11895E-04 13110   0.951E-02    0.205E-02
DAV:  21    -0.622286020490E+03   -0.17402E-04   -0.70244E-05 13110   0.680E-02    0.206E-02
DAV:  22    -0.622286035352E+03   -0.14862E-04   -0.48703E-05 13050   0.639E-02    0.174E-02
DAV:  23    -0.622286047465E+03   -0.12113E-04   -0.32437E-05 12375   0.462E-02    0.104E-02
DAV:  24    -0.622286055926E+03   -0.84611E-05   -0.23518E-05 11835   0.461E-02
   1 F= -.62228606E+03 E0= -.62228606E+03  d E =-.163644-134  mag=     3.0000
```

Transport needs the bands' slopes within a few kT of each edge, which a uniform mesh smooths over where a valley is narrow. So the levels were found on a 6×6×6 mesh. No band bends sharply enough near an edge to need a finer spacing there. The mesh has 112 distinct k-points. 17 valence and 13 conduction levels come within 1.2 eV of the edges, and BoltzTraP2 fitted each by a Fourier series that reaches 95 Å in real space. The density, the levels and the fit took 8537 s on 60 CPUs (AMD EPYC).

These are the levels in eV that VASP returned at those k-points, beginning with the nearest to either edge. V1 is the highest valence level and C1 the lowest conduction level.

| k | V3 | V2 | V1 | C1 | C2 | C3 |
| --- | --- | --- | --- | --- | --- | --- |
| (0, 0.5, 0) | −0.1057 | −0.0926 | −0.0908 | 2.4499 | 2.6518 | 3.0571 |
| (0.167, 0.5, 0) | −0.1063 | −0.0869 | −0.0847 | 2.4500 | 2.6528 | 3.0621 |
| (0, 0.333, 0) | −0.1066 | −0.0951 | −0.0939 | 2.4501 | 2.6517 | 3.0589 |
| (0.167, 0.333, 0) | −0.1111 | −0.0879 | −0.0862 | 2.4501 | 2.6532 | 3.0616 |
| (0.333, 0.333, 0) | −0.1142 | −0.0795 | −0.0783 | 2.4503 | 2.6557 | 3.0699 |
| (0.167, 0.333, −0.167) | −0.1217 | −0.0892 | −0.0889 | 2.4502 | 2.6527 | 3.0583 |
| (0.167, 0.5, −0.167) | −0.1118 | −0.0873 | −0.0858 | 2.4502 | 2.6515 | 3.0588 |
| (0.333, 0.333, −0.167) | −0.1171 | −0.0823 | −0.0808 | 2.4502 | 2.6534 | 3.0637 |
| (0.167, −0.333, 0) | −0.1094 | −0.0914 | −0.0901 | 2.4503 | 2.6527 | 3.0655 |
| (0.167, −0.333, −0.167) | −0.1088 | −0.0903 | −0.0885 | 2.4503 | 2.6508 | 3.0619 |
| (0.333, 0.5, −0.167) | −0.1144 | −0.0822 | −0.0806 | 2.4503 | 2.6523 | 3.0654 |
| (0.333, −0.333, −0.167) | −0.1247 | −0.0877 | −0.0871 | 2.4503 | 2.6527 | 3.0687 |
| (0.333, 0.167, −0.167) | −0.1312 | −0.0876 | −0.0872 | 2.4504 | 2.6543 | 3.0644 |
| (0.333, 0.5, 0) | −0.1196 | −0.0819 | −0.0814 | 2.4504 | 2.6553 | 3.0716 |
| (0, 0.5, 0.167) | −0.1046 | −0.0915 | −0.0913 | 2.4505 | 2.6533 | 3.0600 |
| (0.167, 0.167, 0) | −0.1207 | −0.0928 | −0.0922 | 2.4505 | 2.6533 | 3.0635 |
| (0.167, 0.167, −0.167) | −0.1302 | −0.0935 | −0.0933 | 2.4505 | 2.6528 | 3.0604 |
| (0.333, 0.167, 0) | −0.1181 | −0.0825 | −0.0816 | 2.4505 | 2.6561 | 3.0708 |
| (0.333, −0.333, 0) | −0.1307 | −0.0868 | −0.0866 | 2.4505 | 2.6556 | 3.0736 |
| (0.5, 0.333, 0) | −0.1311 | −0.0820 | −0.0817 | 2.4505 | 2.6570 | 3.0753 |
| (0.5, 0.5, 0) | −0.1343 | −0.0824 | −0.0820 | 2.4505 | 2.6566 | 3.0763 |
| (0, 0.167, 0) | −0.1096 | −0.1000 | −0.0983 | 2.4506 | 2.6515 | 3.0627 |
| (0, 0.333, 0.167) | −0.1050 | −0.0934 | −0.0928 | 2.4506 | 2.6525 | 3.0613 |
| (0, 0.333, −0.167) | −0.1069 | −0.0939 | −0.0937 | 2.4506 | 2.6536 | 3.0612 |
| (0.167, −0.167, 0) | −0.1189 | −0.0963 | −0.0956 | 2.4506 | 2.6528 | 3.0676 |
| (0.333, 0, −0.167) | −0.1451 | −0.0923 | −0.0921 | 2.4506 | 2.6543 | 3.0662 |
| (0.333, 0.167, −0.333) | −0.1489 | −0.0913 | −0.0909 | 2.4506 | 2.6536 | 3.0606 |
| (0.333, 0.333, −0.333) | −0.1300 | −0.0865 | −0.0863 | 2.4506 | 2.6527 | 3.0610 |
| (0.333, −0.167, −0.167) | −0.1411 | −0.0922 | −0.0922 | 2.4506 | 2.6536 | 3.0688 |
| (0.5, 0.167, 0.167) | −0.1380 | −0.0862 | −0.0859 | 2.4506 | 2.6567 | 3.0722 |
| (0.5, 0.167, 0.333) | −0.1526 | −0.0908 | −0.0906 | 2.4506 | 2.6544 | 3.0664 |
| (0.5, 0.167, −0.333) | −0.1275 | −0.0873 | −0.0870 | 2.4506 | 2.6539 | 3.0654 |
| (0.5, 0.167, −0.167) | −0.1200 | −0.0814 | −0.0807 | 2.4506 | 2.6561 | 3.0717 |
| (0.5, 0.333, 0.167) | −0.1402 | −0.0851 | −0.0847 | 2.4506 | 2.6560 | 3.0738 |
| (0.5, 0.333, −0.167) | −0.1216 | −0.0803 | −0.0798 | 2.4506 | 2.6555 | 3.0716 |
| (0.5, 0.5, 0.167) | −0.1314 | −0.0824 | −0.0823 | 2.4506 | 2.6553 | 3.0734 |
| (0.167, −0.167, −0.167) | −0.1144 | −0.0957 | −0.0943 | 2.4507 | 2.6510 | 3.0647 |
| (0.333, 0, −0.333) | −0.1491 | −0.0943 | −0.0942 | 2.4507 | 2.6530 | 3.0623 |
| (0.333, −0.333, −0.333) | −0.1161 | −0.0876 | −0.0864 | 2.4507 | 2.6509 | 3.0644 |
| (0.5, 0, 0.167) | −0.1274 | −0.0846 | −0.0845 | 2.4507 | 2.6566 | 3.0719 |
| (0.5, 0, 0.333) | −0.1459 | −0.0912 | −0.0910 | 2.4507 | 2.6545 | 3.0649 |
| (0.5, 0.167, 0) | −0.1245 | −0.0813 | −0.0812 | 2.4507 | 2.6575 | 3.0749 |
| (0.5, 0.333, 0.333) | −0.1404 | −0.0873 | −0.0873 | 2.4507 | 2.6534 | 3.0682 |
| (0.5, 0.333, −0.333) | −0.1176 | −0.0830 | −0.0819 | 2.4507 | 2.6528 | 3.0658 |
| (0.167, 0.333, 0.167) | −0.1046 | −0.0858 | −0.0845 | 2.4508 | 2.6555 | 3.0671 |
| (0.333, 0, 0) | −0.1291 | −0.0876 | −0.0876 | 2.4508 | 2.6562 | 3.0715 |
| (0.333, 0.333, 0.167) | −0.1203 | −0.0805 | −0.0805 | 2.4508 | 2.6573 | 3.0727 |
| (0.333, 0.5, 0.167) | −0.1277 | −0.0828 | −0.0823 | 2.4508 | 2.6569 | 3.0742 |
| (0.333, 0.5, −0.333) | −0.1158 | −0.0842 | −0.0830 | 2.4508 | 2.6511 | 3.0623 |
| (0.333, −0.167, 0) | −0.1361 | −0.0896 | −0.0892 | 2.4508 | 2.6560 | 3.0726 |
| (0.333, −0.167, −0.333) | −0.1312 | −0.0930 | −0.0926 | 2.4508 | 2.6518 | 3.0649 |
| (0.5, 0, 0.5) | −0.1591 | −0.0938 | −0.0937 | 2.4508 | 2.6535 | 3.0616 |
| (0.5, 0.167, 0.5) | −0.1481 | −0.0918 | −0.0918 | 2.4508 | 2.6531 | 3.0628 |
| (0.5, 0.5, 0.333) | −0.1223 | −0.0834 | −0.0828 | 2.4508 | 2.6525 | 3.0672 |
| (0, 0.167, 0.167) | −0.1061 | −0.0985 | −0.0979 | 2.4509 | 2.6518 | 3.0634 |
| (0, 0.167, −0.167) | −0.1085 | −0.0985 | −0.0979 | 2.4509 | 2.6529 | 3.0638 |
| (0.167, 0, 0) | −0.1254 | −0.0966 | −0.0964 | 2.4509 | 2.6530 | 3.0661 |
| (0.167, 0, −0.167) | −0.1257 | −0.0966 | −0.0961 | 2.4509 | 2.6518 | 3.0637 |
| (0.167, 0.5, 0.167) | −0.1058 | −0.0860 | −0.0853 | 2.4509 | 2.6558 | 3.0674 |
| (0.167, −0.333, 0.167) | −0.1126 | −0.0902 | −0.0901 | 2.4509 | 2.6556 | 3.0693 |
| (0.333, 0.167, 0.167) | −0.1159 | −0.0814 | −0.0809 | 2.4509 | 2.6571 | 3.0730 |
| (0.333, −0.333, 0.167) | −0.1304 | −0.0852 | −0.0847 | 2.4509 | 2.6568 | 3.0744 |
| (0.5, 0, 0) | −0.1213 | −0.0810 | −0.0806 | 2.4509 | 2.6577 | 3.0755 |
| (0.5, 0.333, 0.5) | −0.1253 | −0.0872 | −0.0867 | 2.4509 | 2.6518 | 3.0641 |
| (0, 0, 0) | −0.1114 | −0.1027 | −0.1000 | 2.4510 | 2.6512 | 3.0645 |
| (0.167, 0.167, 0.167) | −0.1102 | −0.0900 | −0.0892 | 2.4510 | 2.6548 | 3.0682 |
| (0.167, 0.333, −0.333) | −0.1273 | −0.0889 | −0.0882 | 2.4510 | 2.6544 | 3.0602 |
| (0.333, 0, 0.5) | −0.1315 | −0.0918 | −0.0918 | 2.4510 | 2.6536 | 3.0636 |
| (0.333, 0.167, 0.5) | −0.1448 | −0.0903 | −0.0898 | 2.4510 | 2.6546 | 3.0626 |
| (0.333, −0.167, 0.167) | −0.1255 | −0.0859 | −0.0857 | 2.4510 | 2.6567 | 3.0736 |
| (0.5, 0.5, 0.5) | −0.1164 | −0.0843 | −0.0833 | 2.4510 | 2.6511 | 3.0641 |
| (0.167, 0.167, −0.333) | −0.1248 | −0.0921 | −0.0917 | 2.4511 | 2.6538 | 3.0611 |
| (0.167, −0.333, −0.333) | −0.1119 | −0.0886 | −0.0883 | 2.4511 | 2.6518 | 3.0633 |
| (0.167, −0.167, 0.167) | −0.1187 | −0.0941 | −0.0939 | 2.4511 | 2.6550 | 3.0697 |
| (0.333, 0, 0.167) | −0.1183 | −0.0840 | −0.0837 | 2.4511 | 2.6568 | 3.0736 |
| (0.333, 0, 0.333) | −0.1182 | −0.0861 | −0.0858 | 2.4511 | 2.6554 | 3.0695 |
| (0.333, 0.167, 0.333) | −0.1262 | −0.0854 | −0.0852 | 2.4511 | 2.6563 | 3.0684 |
| (0.333, 0.333, 0.333) | −0.1344 | −0.0842 | −0.0836 | 2.4511 | 2.6566 | 3.0694 |
| (0.333, −0.333, 0.5) | −0.1162 | −0.0857 | −0.0851 | 2.4511 | 2.6521 | 3.0656 |
| (0.333, −0.167, 0.333) | −0.1175 | −0.0852 | −0.0849 | 2.4511 | 2.6549 | 3.0702 |
| (0.333, −0.167, 0.5) | −0.1180 | −0.0895 | −0.0890 | 2.4511 | 2.6524 | 3.0654 |
| (0, 0, 0.167) | −0.1075 | −0.1015 | −0.1004 | 2.4512 | 2.6519 | 3.0647 |
| (0.167, 0, 0.167) | −0.1177 | −0.0940 | −0.0940 | 2.4512 | 2.6545 | 3.0688 |
| (0.167, 0.5, −0.333) | −0.1195 | −0.0873 | −0.0868 | 2.4512 | 2.6534 | 3.0616 |
| (0.167, −0.167, −0.333) | −0.1101 | −0.0924 | −0.0916 | 2.4512 | 2.6514 | 3.0643 |
| (0.333, 0.333, 0.5) | −0.1428 | −0.0872 | −0.0866 | 2.4512 | 2.6543 | 3.0640 |
| (0.333, −0.333, 0.333) | −0.1245 | −0.0843 | −0.0841 | 2.4512 | 2.6551 | 3.0708 |
| (0.167, 0, −0.333) | −0.1155 | −0.0943 | −0.0939 | 2.4513 | 2.6523 | 3.0636 |
| (0.333, 0.5, 0.333) | −0.1334 | −0.0838 | −0.0833 | 2.4513 | 2.6558 | 3.0711 |
| (0.333, 0.5, 0.5) | −0.1269 | −0.0851 | −0.0849 | 2.4513 | 2.6530 | 3.0655 |
| (0, 0.333, 0.333) | −0.1035 | −0.0912 | −0.0904 | 2.4515 | 2.6550 | 3.0652 |
| (0, 0.333, −0.333) | −0.1048 | −0.0914 | −0.0908 | 2.4515 | 2.6561 | 3.0639 |
| (0.167, 0.167, 0.333) | −0.1064 | −0.0872 | −0.0867 | 2.4515 | 2.6558 | 3.0689 |
| (0.167, −0.167, 0.333) | −0.1165 | −0.0909 | −0.0905 | 2.4515 | 2.6555 | 3.0702 |
| (0, 0, 0.333) | −0.1053 | −0.0974 | −0.0967 | 2.4516 | 2.6533 | 3.0666 |
| (0, 0.167, 0.333) | −0.1049 | −0.0949 | −0.0943 | 2.4516 | 2.6536 | 3.0665 |
| (0, 0.167, −0.333) | −0.1048 | −0.0954 | −0.0948 | 2.4516 | 2.6547 | 3.0659 |
| (0, 0.5, 0.333) | −0.1038 | −0.0893 | −0.0886 | 2.4516 | 2.6563 | 3.0633 |
| (0.167, 0, 0.333) | −0.1109 | −0.0905 | −0.0905 | 2.4516 | 2.6550 | 3.0700 |
| (0.167, 0.167, 0.5) | −0.1120 | −0.0883 | −0.0883 | 2.4516 | 2.6553 | 3.0649 |
| (0.167, 0.333, 0.333) | −0.1073 | −0.0840 | −0.0838 | 2.4516 | 2.6571 | 3.0671 |
| (0.167, −0.333, 0.333) | −0.1174 | −0.0877 | −0.0872 | 2.4516 | 2.6568 | 3.0698 |
| (0.167, −0.167, 0.5) | −0.1120 | −0.0900 | −0.0898 | 2.4516 | 2.6536 | 3.0677 |
| (0.167, 0, 0.5) | −0.1092 | −0.0904 | −0.0901 | 2.4517 | 2.6538 | 3.0670 |
| (0.167, 0.333, 0.5) | −0.1184 | −0.0857 | −0.0852 | 2.4517 | 2.6566 | 3.0637 |
| (0.167, 0.5, 0.333) | −0.1130 | −0.0843 | −0.0840 | 2.4517 | 2.6575 | 3.0677 |
| (0.167, −0.333, 0.5) | −0.1175 | −0.0878 | −0.0871 | 2.4517 | 2.6549 | 3.0675 |
| (0, 0, 0.5) | −0.1057 | −0.0950 | −0.0944 | 2.4519 | 2.6542 | 3.0683 |
| (0, 0.167, 0.5) | −0.1048 | −0.0930 | −0.0924 | 2.4519 | 2.6550 | 3.0677 |
| (0.167, 0.5, 0.5) | −0.1212 | −0.0855 | −0.0847 | 2.4519 | 2.6563 | 3.0655 |
| (0, 0.333, 0.5) | −0.1039 | −0.0890 | −0.0885 | 2.4520 | 2.6569 | 3.0651 |
| (0, 0.5, 0.5) | −0.1039 | −0.0871 | −0.0868 | 2.4521 | 2.6577 | 3.0633 |

BoltzTraP2 returned −0.0780 eV for the valence band's top and 2.4499 eV for the conduction band's bottom. Their difference is a gap of 2.528 eV, against 2.617 eV in the run that relaxed the cell, which had rVV10 and other settings, and no Hubbard term. The gap is left as it is, with no hybrid's correction.

A series can swing between its points, so 40 further k-points beside the edges were calculated and kept out of the fit:

| k | V1 calculated | V1 fitted | C1 calculated | C1 fitted |
| --- | --- | --- | --- | --- |
| (−0.012, 0.326, 0.017) | −0.0941 | −0.0940 | 2.4501 | 2.4501 |
| (−0.009, 0.352, −0.018) | −0.0936 | −0.0935 | 2.4500 | 2.4501 |
| (0.032, 0.286, −0.048) | −0.0948 | −0.0950 | 2.4501 | 2.4502 |
| (0.059, 0.371, −0.127) | −0.0918 | −0.0923 | 2.4502 | 2.4502 |
| (−0.012, 0.493, 0.017) | −0.0908 | −0.0908 | 2.4499 | 2.4499 |
| (−0.009, −0.481, −0.018) | −0.0908 | −0.0908 | 2.4499 | 2.4499 |
| (0.032, 0.453, −0.048) | −0.0909 | −0.0910 | 2.4500 | 2.4499 |
| (0.059, −0.462, −0.127) | −0.0901 | −0.0903 | 2.4502 | 2.4502 |
| (0.155, 0.326, 0.017) | −0.0869 | −0.0870 | 2.4502 | 2.4501 |
| (0.158, 0.352, −0.018) | −0.0865 | −0.0865 | 2.4500 | 2.4500 |
| (0.199, 0.286, −0.048) | −0.0865 | −0.0865 | 2.4501 | 2.4501 |
| (0.226, 0.371, −0.127) | −0.0841 | −0.0839 | 2.4500 | 2.4501 |
| (0.155, 0.326, −0.15) | −0.0894 | −0.0895 | 2.4502 | 2.4502 |
| (0.158, 0.352, −0.184) | −0.0889 | −0.0890 | 2.4503 | 2.4503 |
| (0.199, 0.286, −0.215) | −0.0894 | −0.0893 | 2.4504 | 2.4503 |
| (0.226, 0.371, −0.294) | −0.0871 | −0.0870 | 2.4507 | 2.4507 |
| (0.155, 0.493, 0.017) | −0.0852 | −0.0852 | 2.4501 | 2.4500 |
| (0.158, −0.481, −0.018) | −0.0854 | −0.0854 | 2.4500 | 2.4500 |
| (0.199, 0.453, −0.048) | −0.0830 | −0.0829 | 2.4500 | 2.4500 |
| (0.226, −0.462, −0.127) | −0.0832 | −0.0832 | 2.4501 | 2.4501 |
| (0.322, 0.326, 0.017) | −0.0785 | −0.0785 | 2.4504 | 2.4503 |
| (0.325, 0.352, −0.018) | −0.0784 | −0.0784 | 2.4503 | 2.4502 |
| (0.365, 0.286, −0.048) | −0.0783 | −0.0784 | 2.4503 | 2.4503 |
| (0.392, 0.371, −0.127) | −0.0784 | −0.0784 | 2.4503 | 2.4503 |
| (0.322, 0.326, 0.183) | −0.0806 | −0.0806 | 2.4509 | 2.4509 |
| (0.325, 0.352, 0.149) | −0.0802 | −0.0802 | 2.4508 | 2.4508 |
| (0.365, 0.286, 0.119) | −0.0799 | −0.0798 | 2.4507 | 2.4507 |
| (0.392, 0.371, 0.04) | −0.0797 | −0.0797 | 2.4505 | 2.4505 |
| (0.322, 0.493, −0.15) | −0.0805 | −0.0804 | 2.4502 | 2.4503 |
| (0.325, −0.481, −0.184) | −0.0812 | −0.0812 | 2.4503 | 2.4503 |
| (0.365, 0.453, −0.215) | −0.0800 | −0.0801 | 2.4504 | 2.4504 |
| (0.392, −0.462, −0.294) | −0.0825 | −0.0825 | 2.4506 | 2.4506 |
| (0.488, −0.007, 0.017) | −0.0806 | −0.0806 | 2.4508 | 2.4509 |
| (0.491, 0.019, −0.018) | −0.0807 | −0.0806 | 2.4508 | 2.4509 |
| (−0.468, −0.047, −0.048) | −0.0807 | −0.0808 | 2.4508 | 2.4509 |
| (−0.441, 0.038, −0.127) | −0.0814 | −0.0815 | 2.4508 | 2.4509 |
| (0.488, 0.159, −0.15) | −0.0806 | −0.0806 | 2.4506 | 2.4506 |
| (0.491, 0.185, −0.184) | −0.0808 | −0.0808 | 2.4505 | 2.4506 |
| (−0.468, 0.12, −0.215) | −0.0825 | −0.0826 | 2.4507 | 2.4507 |
| (−0.441, 0.205, −0.294) | −0.0828 | −0.0829 | 2.4507 | 2.4507 |

Over all the bands, weighted by how near each level is to its edge, the root mean square miss is 0.1 meV. The series doesn't overshoot the calculated edges.

### Valleys and band edges

A valley is a minimum of a band's distance from the gap. Minima with a barrier of under 15 meV between them count as one valley, which is placed at a point of symmetry if it holds one, and its depth is that of its lowest point. These lie within 0.3 eV of their edge. Copies are those that symmetry makes, less any that are joined in that way, and more copies or bands hold more carriers at the same energy. Each band here holds one electron to a cell, since the two spins are counted apart.

| Carriers | k | Depth (eV) | Copies | Bands |
| --- | --- | --- | --- | --- |
| holes | (0.5, 0, 0) | 0.000 | 1 | 2 |
| holes | (0, 0.5, 0.5) | 0.023 | 1 | 2 |
| holes | (0.5, 0.5, 0.5) | 0.098 | 1 | 2 |
| holes | (0.5, 0, 0) | 0.139 | 1 | 2 |
| holes | (0.5, 0, 0.5) | 0.214 | 1 | 2 |
| holes | (0, 0.5, 0) | 0.273 | 1 | 2 |
| electrons | (0, 0.5, 0) | 0.000 | 1 | 1 |
| electrons | (0.5, 0.5, 0.5) | 0.201 | 1 | 1 |

The highest valence band is 0.02 eV wide among the calculated points, and the lowest conduction band 0.00 eV.

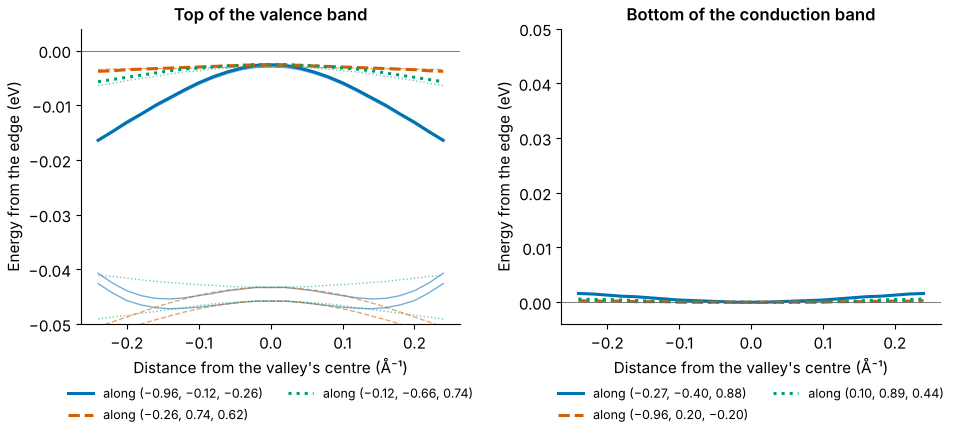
The interpolated bands of Na4MnSiPt2Pb4CSeF36 (S87) near each edge, in r²SCAN+U, along the three principal axes of that side's conductivity. Thick lines are the band at the edge, and thin ones any of the next three that come into view. The two panels have their own scales.

The band at the holes' edge, in eV from that edge, through k = (0.5, 0, 0):

| Distance (Å⁻¹) | Along (−0.96, −0.12, −0.26) | Along (−0.26, 0.74, 0.62) | Along (−0.12, −0.66, 0.74) |
| --- | --- | --- | --- |
| −0.24 | −0.0164 | −0.0038 | −0.0057 |
| −0.22 | −0.0148 | −0.0037 | −0.0053 |
| −0.20 | −0.0131 | −0.0035 | −0.0049 |
| −0.18 | −0.0116 | −0.0034 | −0.0045 |
| −0.16 | −0.0100 | −0.0033 | −0.0041 |
| −0.14 | −0.0086 | −0.0032 | −0.0037 |
| −0.12 | −0.0072 | −0.0031 | −0.0034 |
| −0.10 | −0.0059 | −0.0030 | −0.0032 |
| −0.08 | −0.0048 | −0.0029 | −0.0030 |
| −0.06 | −0.0039 | −0.0028 | −0.0028 |
| −0.04 | −0.0032 | −0.0027 | −0.0027 |
| −0.02 | −0.0027 | −0.0026 | −0.0026 |
| 0.00 | −0.0026 | −0.0026 | −0.0026 |
| 0.02 | −0.0027 | −0.0026 | −0.0026 |
| 0.04 | −0.0032 | −0.0027 | −0.0027 |
| 0.06 | −0.0039 | −0.0028 | −0.0028 |
| 0.08 | −0.0048 | −0.0029 | −0.0030 |
| 0.10 | −0.0059 | −0.0030 | −0.0032 |
| 0.12 | −0.0072 | −0.0031 | −0.0034 |
| 0.14 | −0.0086 | −0.0032 | −0.0037 |
| 0.16 | −0.0100 | −0.0033 | −0.0041 |
| 0.18 | −0.0116 | −0.0034 | −0.0045 |
| 0.20 | −0.0131 | −0.0035 | −0.0049 |
| 0.22 | −0.0148 | −0.0037 | −0.0053 |
| 0.24 | −0.0164 | −0.0038 | −0.0057 |

Its rise is its mean move away from the gap at ±0.04 Å⁻¹, and a parabola has m/mₑ = 3.81 eV Å² × k² over that rise. These masses are the fitted series' at this one point, and the next section's average over all the warm carriers.

| Along | Rise (meV) | Mass (mₑ) |
| --- | --- | --- |
| (−0.96, −0.12, −0.26) | 0.60 | 10 |
| (−0.26, 0.74, 0.62) | 0.10 | flat |
| (−0.12, −0.66, 0.74) | 0.10 | flat |

The band at the electrons' edge, in eV from that edge, through k = (0, 0.5, 0):

| Distance (Å⁻¹) | Along (−0.27, −0.40, 0.88) | Along (−0.96, 0.20, −0.20) | Along (0.10, 0.89, 0.44) |
| --- | --- | --- | --- |
| −0.24 | 0.0016 | 0.0003 | 0.0006 |
| −0.22 | 0.0015 | 0.0002 | 0.0005 |
| −0.20 | 0.0013 | 0.0002 | 0.0005 |
| −0.18 | 0.0011 | 0.0002 | 0.0004 |
| −0.16 | 0.0010 | 0.0001 | 0.0003 |
| −0.14 | 0.0008 | 0.0001 | 0.0002 |
| −0.12 | 0.0006 | 0.0001 | 0.0002 |
| −0.10 | 0.0004 | 0.0000 | 0.0001 |
| −0.08 | 0.0003 | 0.0000 | 0.0001 |
| −0.06 | 0.0002 | 0.0000 | 0.0000 |
| −0.04 | 0.0001 | 0.0000 | 0.0000 |
| −0.02 | 0.0000 | 0.0000 | 0.0000 |
| 0.00 | 0.0000 | 0.0000 | 0.0000 |
| 0.02 | 0.0000 | 0.0000 | 0.0000 |
| 0.04 | 0.0001 | 0.0000 | 0.0000 |
| 0.06 | 0.0002 | 0.0000 | 0.0000 |
| 0.08 | 0.0003 | 0.0000 | 0.0001 |
| 0.10 | 0.0004 | 0.0000 | 0.0001 |
| 0.12 | 0.0006 | 0.0001 | 0.0002 |
| 0.14 | 0.0008 | 0.0001 | 0.0002 |
| 0.16 | 0.0010 | 0.0001 | 0.0003 |
| 0.18 | 0.0011 | 0.0002 | 0.0004 |
| 0.20 | 0.0013 | 0.0002 | 0.0005 |
| 0.22 | 0.0015 | 0.0002 | 0.0005 |
| 0.24 | 0.0016 | 0.0003 | 0.0006 |

Its rises and masses are found in the same way.

| Along | Rise (meV) | Mass (mₑ) |
| --- | --- | --- |
| (−0.27, −0.40, 0.88) | 0.10 | flat |
| (−0.96, 0.20, −0.20) | 0.00 | flat |
| (0.10, 0.89, 0.44) | 0.00 | flat |

### Effective masses

The mass that counts for conduction averages over every valley and band that the carriers occupy. With one time τ between collisions, σ = ne²τ/m, so the calculated σ/τ and n give the tensor 1/m without any knowledge of τ.

For holes at 300 K, BoltzTraP2 returned these densities and conductivities, with σ/τ in 10¹⁶ S/(m s):

| Fermi level into the band (eV) | Holes per cm³ | xx | xy | xz | yy | yz | zz |
| --- | --- | --- | --- | --- | --- | --- | --- |
| −0.320 | 1.09×10¹⁶ | 0.0005 | 0.0000 | 0.0001 | 0.0002 | 0.0001 | 0.0002 |
| −0.300 | 2.37×10¹⁶ | 0.0011 | 0.0001 | 0.0002 | 0.0003 | 0.0001 | 0.0003 |
| −0.280 | 5.13×10¹⁶ | 0.0024 | 0.0002 | 0.0005 | 0.0007 | 0.0003 | 0.0008 |
| −0.260 | 1.11×10¹⁷ | 0.0053 | 0.0003 | 0.0010 | 0.0015 | 0.0006 | 0.0016 |
| −0.240 | 2.41×10¹⁷ | 0.0114 | 0.0008 | 0.0022 | 0.0033 | 0.0012 | 0.0035 |
| −0.220 | 5.22×10¹⁷ | 0.0247 | 0.0016 | 0.0047 | 0.0072 | 0.0027 | 0.0077 |
| −0.200 | 1.13×10¹⁸ | 0.0535 | 0.0036 | 0.0102 | 0.0156 | 0.0058 | 0.0166 |
| −0.180 | 2.45×10¹⁸ | 0.1159 | 0.0077 | 0.0222 | 0.0339 | 0.0125 | 0.0361 |
| −0.160 | 5.31×10¹⁸ | 0.2510 | 0.0167 | 0.0480 | 0.0734 | 0.0270 | 0.0781 |
| −0.140 | 1.15×10¹⁹ | 0.5432 | 0.0362 | 0.1039 | 0.1587 | 0.0585 | 0.1690 |
| −0.120 | 2.49×10¹⁹ | 1.1733 | 0.0784 | 0.2246 | 0.3425 | 0.1267 | 0.3650 |
| −0.100 | 5.35×10¹⁹ | 2.5236 | 0.1700 | 0.4833 | 0.7351 | 0.2734 | 0.7852 |

Between those rows, the 1.0×10¹⁷ holes per cm³ of a net doping of 10¹⁷ have this σ/τ, in the same unit:

```
    0.004724     0.000314     0.000904
    0.000314     0.001382     0.000508
    0.000904     0.000508     0.001470
```

Dividing by ne²/mₑ = 0.2818, also in that unit, gives 1/m in 1/mₑ:

```
    0.01676     0.00111     0.00321
    0.00111     0.00490     0.00180
    0.00321     0.00180     0.00522
```

Its principal masses are over 30 along (0.96, 0.12, 0.26), over 30 along (−0.26, 0.74, 0.62) and over 30 along (−0.12, −0.66, 0.74). The conductivity mass of grains side by side is their harmonic mean, 112 mₑ, which says only that the band is flat and its carriers are localised. The Fermi level lies 0.263 eV from the edge, inside the gap, where one parabolic band of free electrons would hold 9.68×10¹⁴ per cm³. The density-of-states mass is therefore (1.00×10¹⁷/9.68×10¹⁴)^(2/3) = 22.0 mₑ.

With four different tenths of the k-points left out of the fit, though never the two at the edges, the conductivity mass is 113.2, 112.0, 111.8 and 112.8. Its largest change, 1.6 mₑ, is taken as the error from the sampling.

For electrons at 300 K, BoltzTraP2 returned these densities and conductivities, with σ/τ in 10¹⁶ S/(m s):

| Fermi level into the band (eV) | Electrons per cm³ | xx | xy | xz | yy | yz | zz |
| --- | --- | --- | --- | --- | --- | --- | --- |
| −0.298 | 1.39×10¹⁶ | 0.0000 | 0.0000 | 0.0000 | 0.0000 | 0.0000 | 0.0000 |
| −0.278 | 3.01×10¹⁶ | 0.0000 | 0.0000 | 0.0000 | 0.0000 | 0.0000 | 0.0000 |
| −0.258 | 6.52×10¹⁶ | 0.0000 | 0.0000 | 0.0000 | 0.0000 | 0.0000 | 0.0000 |
| −0.238 | 1.41×10¹⁷ | 0.0000 | 0.0000 | 0.0000 | 0.0000 | 0.0000 | 0.0000 |
| −0.218 | 3.07×10¹⁷ | 0.0000 | 0.0000 | 0.0000 | 0.0000 | 0.0000 | 0.0001 |
| −0.198 | 6.64×10¹⁷ | 0.0001 | 0.0000 | 0.0000 | 0.0000 | 0.0000 | 0.0001 |
| −0.178 | 1.44×10¹⁸ | 0.0001 | 0.0000 | 0.0000 | 0.0001 | −0.0001 | 0.0002 |
| −0.158 | 3.12×10¹⁸ | 0.0003 | 0.0000 | −0.0001 | 0.0002 | −0.0002 | 0.0005 |
| −0.138 | 6.74×10¹⁸ | 0.0006 | 0.0001 | −0.0002 | 0.0004 | −0.0004 | 0.0011 |
| −0.118 | 1.45×10¹⁹ | 0.0014 | 0.0001 | −0.0004 | 0.0009 | −0.0009 | 0.0024 |
| −0.098 | 3.11×10¹⁹ | 0.0030 | 0.0002 | −0.0009 | 0.0019 | −0.0019 | 0.0051 |
| −0.078 | 6.58×10¹⁹ | 0.0061 | 0.0005 | −0.0019 | 0.0039 | −0.0039 | 0.0106 |

Between those rows, the 1.0×10¹⁷ electrons per cm³ of a net doping of 10¹⁷ have this σ/τ, in the same unit:

```
    0.000010     0.000001    -0.000003
    0.000001     0.000006    -0.000006
   -0.000003    -0.000006     0.000017
```

Dividing by ne²/mₑ = 0.2818, also in that unit, gives 1/m in 1/mₑ:

```
    0.00003     0.00000    -0.00001
    0.00000     0.00002    -0.00002
   -0.00001    -0.00002     0.00006
```

Its principal masses are over 30 along (−0.27, −0.40, 0.88), over 30 along (0.96, −0.20, 0.20) and over 30 along (0.10, 0.89, 0.44). The conductivity mass of grains side by side is their harmonic mean, 25900 mₑ, which says only that the band is flat and its carriers are localised. The Fermi level lies 0.247 eV from the edge, inside the gap, where one parabolic band of free electrons would hold 1.79×10¹⁵ per cm³. The density-of-states mass is therefore (1.00×10¹⁷/1.79×10¹⁵)^(2/3) = 14.6 mₑ.

With four different tenths of the k-points left out of the fit, though never the two at the edges, the conductivity mass is 25860, 26050, 26040 and 26040. Its largest change, 170 mₑ, is taken as the error from the sampling. BoltzTraP2's four fits and sums, for both carriers, took 32 s on 4 CPUs (Intel Xeon).

Hotter carriers reach further from the edge, where a band is no longer a parabola and other valleys begin:

| Carriers | T (K) | Lightest | Middle | Heaviest | Conductivity mass | Density-of-states mass |
| --- | --- | --- | --- | --- | --- | --- |
| holes | 300 | over 30 | over 30 | over 30 | over 30 | 22.0 |
| holes | 600 | over 30 | over 30 | over 30 | over 30 | 14.9 |
| holes | 900 | over 30 | over 30 | over 30 | over 30 | 11.9 |
| electrons | 300 | over 30 | over 30 | over 30 | over 30 | 14.6 |
| electrons | 600 | over 30 | over 30 | over 30 | over 30 | 7.51 |
| electrons | 900 | over 30 | over 30 | over 30 | over 30 | 5.20 |

### The undoped crystal

A band holds carriers as N = 2(m kT/2πħ²)^(3/2) levels at its edge would, with m the density-of-states mass above. Heat then excites nᵢ = √(N_c N_v) exp(−E_g/2kT) of each kind. The gap is 2.528 eV, as these bands have it, and is kept at its value for atoms at rest.

| T (K) | N_c (per cm³) | N_v (per cm³) | E_g/2kT | nᵢ (per cm³) | Fermi level above the valence top (eV) |
| --- | --- | --- | --- | --- | --- |
| 300 | 1.41×10²¹ | 2.59×10²¹ | 48.89 | 1.11 | 1.272 |
| 600 | 1.46×10²¹ | 4.09×10²¹ | 24.45 | 5.91×10¹⁰ | 1.291 |
| 900 | 1.55×10²¹ | 5.35×10²¹ | 16.30 | 2.40×10¹⁴ | 1.312 |

### Limits

A mass's error bar is its largest change when a tenth of the k-points is left out of the fit. That covers the sampling alone, and not the functional or the model. Spin–orbit coupling is left out of S87, though heavy elements make up much of a band edge in the run that relaxed the cell, so that side's mass is uncertain. Any open shell's filling is the one in which the run settled, and wasn't compared with others. No Boltzmann mobility is given. Moments that heat has disordered would scatter the carriers and change their bands, which this calculation leaves out. Whether the crystal can be doped is a question for its defects.

## Thermoelectric transport in Na4MnSiPt2Pb4CSeF36 (S87)

The bands are VASP's, in r²SCAN, with a Hubbard U where the polymorph has one.

The values are those of state S87, which stands for the polymorph. The bands, and any rates of scattering, are those of the calculation of the carriers.

### From the bands alone

The Seebeck coefficient S is the mean entropy that a carrier takes with it, over its charge. It depends on how the time between collisions changes with energy, and not on its size, so with few carriers, all of one kind, the bands nearly settle it. Rigid bands are filled to each doping. Two simple models show how much it hangs on the scattering: one time for all carriers, and a rate in proportion to the density of states, as sound waves give. σ/τ is the conductivity for each second of that one time. A mean S is tr(σS)/tr σ, in which each direction counts by its conductivity, so off-diagonal terms can put it outside the three entries shown. The second model's rate can turn the sign of S, which is that model's doing and no prediction. Where heat excites about as many carriers as the doping gives, electrons and holes cancel in S, which then hangs on the gap and on the ratio of their times.

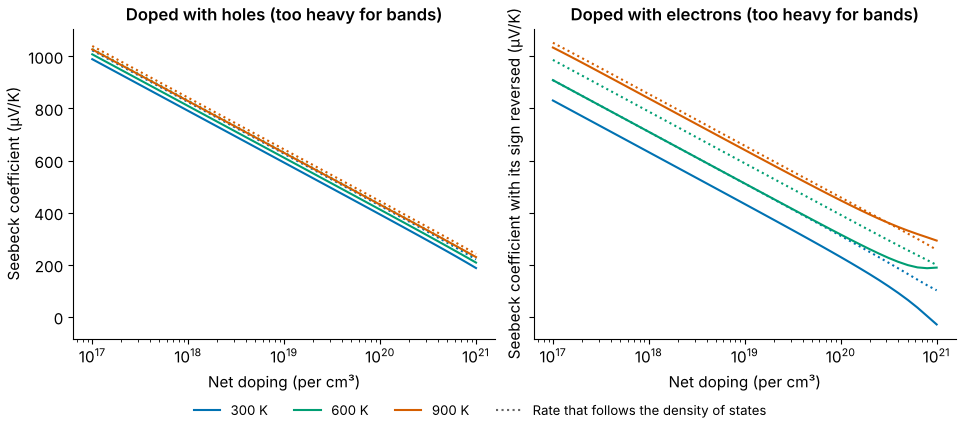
The Seebeck coefficient of Na4MnSiPt2Pb4CSeF36 (S87) from its bands alone, for grains side by side. Solid lines give every carrier the same time between collisions, and dotted ones a rate of scattering in proportion to the density of states. Where the carriers are too heavy for bands, the values are only formal.

With holes, which are too heavy for band transport, so that these are formal values, BoltzTraP2's sums give the following, with S in μV/K:

| T (K) | Net doping per cm³ | Fermi level into the band (eV) | S xx | S yy | S zz | Mean S | Mean S in the second model | σ/τ (S/(m s)) |
| --- | --- | --- | --- | --- | --- | --- | --- | --- |
| 300 | 10¹⁷ | −0.263 | +985 | +970 | +999 | +989 | +1023 | 2.53×10¹³ |
| 300 | 3×10¹⁷ | −0.234 | +890 | +875 | +904 | +894 | +928 | 7.58×10¹³ |
| 300 | 10¹⁸ | −0.203 | +786 | +771 | +800 | +790 | +824 | 2.53×10¹⁴ |
| 300 | 3×10¹⁸ | −0.175 | +692 | +677 | +705 | +696 | +729 | 7.57×10¹⁴ |
| 300 | 10¹⁹ | −0.144 | +588 | +573 | +602 | +592 | +626 | 2.52×10¹⁵ |
| 300 | 3×10¹⁹ | −0.115 | +493 | +478 | +507 | +497 | +531 | 7.56×10¹⁵ |
| 300 | 10²⁰ | −0.084 | +389 | +374 | +403 | +393 | +427 | 2.51×10¹⁶ |
| 300 | 3×10²⁰ | −0.054 | +292 | +279 | +308 | +297 | +330 | 7.45×10¹⁶ |
| 300 | 10²¹ | −0.018 | +179 | +174 | +202 | +187 | +220 | 2.39×10¹⁷ |
| 600 | 10¹⁷ | −0.549 | +985 | +1029 | +1036 | +1008 | +1028 | 1.80×10¹³ |
| 600 | 3×10¹⁷ | −0.492 | +890 | +934 | +941 | +913 | +933 | 5.40×10¹³ |
| 600 | 10¹⁸ | −0.430 | +786 | +830 | +837 | +809 | +829 | 1.80×10¹⁴ |
| 600 | 3×10¹⁸ | −0.373 | +691 | +735 | +743 | +714 | +735 | 5.40×10¹⁴ |
| 600 | 10¹⁹ | −0.311 | +588 | +632 | +639 | +611 | +631 | 1.80×10¹⁵ |
| 600 | 3×10¹⁹ | −0.254 | +493 | +537 | +544 | +516 | +536 | 5.39×10¹⁵ |
| 600 | 10²⁰ | −0.191 | +388 | +433 | +440 | +412 | +432 | 1.79×10¹⁶ |
| 600 | 3×10²⁰ | −0.133 | +292 | +339 | +345 | +316 | +336 | 5.30×10¹⁶ |
| 600 | 10²¹ | −0.064 | +181 | +236 | +240 | +208 | +228 | 1.68×10¹⁷ |
| 900 | 10¹⁷ | −0.844 | +995 | +1049 | +1054 | +1026 | +1040 | 1.40×10¹³ |
| 900 | 3×10¹⁷ | −0.759 | +900 | +954 | +960 | +932 | +945 | 4.21×10¹³ |
| 900 | 10¹⁸ | −0.666 | +796 | +850 | +856 | +828 | +841 | 1.40×10¹⁴ |
| 900 | 3×10¹⁸ | −0.581 | +702 | +755 | +761 | +733 | +746 | 4.21×10¹⁴ |
| 900 | 10¹⁹ | −0.487 | +598 | +652 | +658 | +629 | +643 | 1.40×10¹⁵ |
| 900 | 3×10¹⁹ | −0.402 | +503 | +557 | +563 | +535 | +548 | 4.21×10¹⁵ |
| 900 | 10²⁰ | −0.308 | +399 | +453 | +459 | +431 | +444 | 1.40×10¹⁶ |
| 900 | 3×10²⁰ | −0.221 | +303 | +358 | +364 | +335 | +348 | 4.14×10¹⁶ |
| 900 | 10²¹ | −0.120 | +194 | +253 | +259 | +230 | +242 | 1.32×10¹⁷ |

With four different tenths of the k-points left out of the fit, the mean S at 300 K and 10¹⁹ holes per cm³ is +592.0, +591.9, +591.8 and +591.9.

With electrons, which are too heavy for band transport, so that these are formal values, BoltzTraP2's sums give the following, with S in μV/K:

| T (K) | Net doping per cm³ | Fermi level into the band (eV) | S xx | S yy | S zz | Mean S | Mean S in the second model | σ/τ (S/(m s)) |
| --- | --- | --- | --- | --- | --- | --- | --- | --- |
| 300 | 10¹⁷ | −0.247 | −832 | −830 | −832 | −830 | −908 | 1.09×10¹¹ |
| 300 | 3×10¹⁷ | −0.218 | −737 | −735 | −738 | −736 | −814 | 3.27×10¹¹ |
| 300 | 10¹⁸ | −0.187 | −633 | −632 | −634 | −632 | −710 | 1.09×10¹² |
| 300 | 3×10¹⁸ | −0.159 | −538 | −537 | −539 | −537 | −615 | 3.26×10¹² |
| 300 | 10¹⁹ | −0.128 | −434 | −433 | −435 | −433 | −511 | 1.08×10¹³ |
| 300 | 3×10¹⁹ | −0.099 | −338 | −337 | −339 | −337 | −416 | 3.20×10¹³ |
| 300 | 10²⁰ | −0.066 | −231 | −229 | −232 | −230 | −311 | 1.01×10¹⁴ |
| 300 | 3×10²⁰ | −0.034 | −124 | −123 | −126 | −123 | −212 | 2.60×10¹⁴ |
| 300 | 10²¹ | +0.021 | +25 | +25 | +13 | +29 | −102 | 3.61×10¹⁴ |
| 600 | 10¹⁷ | −0.496 | −904 | −921 | −918 | −908 | −986 | 6.92×10¹⁰ |
| 600 | 3×10¹⁷ | −0.439 | −809 | −827 | −823 | −814 | −891 | 2.07×10¹¹ |
| 600 | 10¹⁸ | −0.377 | −705 | −723 | −719 | −710 | −788 | 6.91×10¹¹ |
| 600 | 3×10¹⁸ | −0.320 | −611 | −628 | −625 | −615 | −693 | 2.07×10¹² |
| 600 | 10¹⁹ | −0.257 | −507 | −525 | −521 | −512 | −589 | 6.89×10¹² |
| 600 | 3×10¹⁹ | −0.200 | −413 | −431 | −426 | −418 | −495 | 2.05×10¹³ |
| 600 | 10²⁰ | −0.135 | −309 | −330 | −324 | −316 | −391 | 6.66×10¹³ |
| 600 | 3×10²⁰ | −0.070 | −217 | −247 | −233 | −230 | −298 | 1.86×10¹⁴ |
| 600 | 10²¹ | +0.033 | −141 | −215 | −148 | −189 | −199 | 5.93×10¹⁴ |
| 900 | 10¹⁷ | −0.748 | −1060 | −1156 | −953 | −1034 | −1052 | 8.13×10¹⁰ |
| 900 | 3×10¹⁷ | −0.663 | −970 | −1066 | −860 | −942 | −959 | 2.44×10¹¹ |
| 900 | 10¹⁸ | −0.570 | −867 | −963 | −757 | −838 | −855 | 8.12×10¹¹ |
| 900 | 3×10¹⁸ | −0.484 | −772 | −868 | −662 | −744 | −760 | 2.44×10¹² |
| 900 | 10¹⁹ | −0.391 | −669 | −765 | −559 | −640 | −657 | 8.13×10¹² |
| 900 | 3×10¹⁹ | −0.304 | −576 | −672 | −464 | −547 | −562 | 2.44×10¹³ |
| 900 | 10²⁰ | −0.208 | −478 | −574 | −361 | −447 | −458 | 8.16×10¹³ |
| 900 | 3×10²⁰ | −0.112 | −403 | −495 | −268 | −364 | −364 | 2.50×10¹⁴ |
| 900 | 10²¹ | +0.029 | −394 | −432 | −173 | −293 | −257 | 1.05×10¹⁵ |

With four different tenths of the k-points left out of the fit, the mean S at 300 K and 10¹⁹ electrons per cm³ is −433.1, −433.1, −433.1 and −433.1.

### Limits

The error bar on a Seebeck coefficient from the bands alone is its largest change when a tenth of the k-points is left out of the fit. That covers the sampling alone, and not the functional or the model. Spin–orbit coupling is left out of S87, though heavy elements make up much of a band edge in the run that relaxed the cell, so that side's mass is uncertain. U − J is 2.5 eV on Mn d, as fixed by matching HSE06's moment in this compound. The moments were started parallel, which needn't be the lowest order, and the cell ended with 3.0 μB. That state is kept at every temperature. That parts the two spins' edges by 1 meV for holes and 607 meV for electrons. Once heat disorders the moments both spins would count alike, which can double a band's effective density of states and add up to (k/e) ln 2 to the size of its Seebeck coefficient. Any open shell's filling is the one in which the run settled, and wasn't compared with others. No power factor is given. Moments that heat has disordered would scatter the carriers and change their bands, which this calculation leaves out. The holes are so heavy that they may hop, and the Seebeck coefficient of a band then doesn't apply. The electrons are so heavy that they may hop, and the Seebeck coefficient of a band then doesn't apply. The bands are taken as rigid, and as they are at 0 K. Whether the crystal can be doped so far, or survives these temperatures, isn't decided here.
